# Simulated properties of Cs8Sr2Mn2HgPb3Br24, polymorph S594

The nominal charges in Cs8Sr2Mn2HgPb3Br24 are Cs +1, Sr +2, Mn +2, Hg +2, Pb +2 and Br -1. A structure search gave the polymorphs and their orderings their names. “The learned potential” is the interatomic potential of that search. Our DFT code, like VASP, is a plane-wave DFT code. r²SCAN+EpsX is a hybrid whose share of exact exchange is set by the crystal's calculated ε∞. These logs supplement a report on the compound, whose other calculations supply the inputs that aren't derived here.

S594, an ordered state, as relaxed in r²SCAN+rVV10 with no U, in fractional coordinates:
P1; a 11.764, b 12.636, c 12.709, α 77.4, β 62.5, γ 62.3
Cs 0.235 0.027 0.007
Cs 0.488 0.004 0.497
Cs 0.517 0.485 0.986
Cs 0.759 0.476 0.501
Cs 0.730 0.038 0.991
Cs 0.003 0.016 0.503
Cs 0.003 0.492 0.998
Cs 0.269 0.467 0.504
Sr 0.754 0.750 0.743
Sr 0.004 0.742 0.254
Mn 0.999 0.253 0.739
Mn 0.247 0.255 0.251
Hg 0.477 0.249 0.755
Pb 0.241 0.758 0.758
Pb 0.498 0.758 0.248
Pb 0.753 0.246 0.245
Br 0.408 0.477 0.714
Br 0.340 0.799 0.503
Br 0.508 0.745 0.738
Br 0.590 0.503 0.304
Br 0.653 0.688 0.996
Br 0.754 0.731 0.264
Br 0.583 0.020 0.804
Br 0.644 0.202 0.504
Br 0.775 0.250 0.742
Br 0.905 0.995 0.173
Br 0.868 0.291 0.978
Br 0.012 0.252 0.254
Br 0.913 0.487 0.697
Br 0.841 0.835 0.498
Br 0.983 0.766 0.768
Br 0.112 0.479 0.308
Br 0.168 0.670 0.003
Br 0.244 0.770 0.245
Br 0.102 0.016 0.791
Br 0.149 0.214 0.502
Br 0.235 0.248 0.750
Br 0.386 0.027 0.217
Br 0.344 0.293 0.017
Br 0.490 0.254 0.248
Cs has 8 to 10 Br at 3.56–4.33 Å (uncounted ones from 4.33); Sr has 6 Br at 2.92–3.11 Å; Mn has 6 Br at 2.59–2.86 Å; Hg has 5 Br at 2.60–3.00 Å; Pb has 6 Br at 2.91–3.18 Å.
By those neighbours, the Cs polyhedra share corners, edges and faces with one another and form a three-dimensional network; the Sr polyhedra share corners with one another and form isolated groups; the Mn polyhedra share corners with one another and form isolated groups; no two Hg share an anion; the Pb polyhedra share corners with one another and form isolated groups. All the bonds between cations and anions together form a three-dimensional network.

A calculation below may use another cell or other axes, or relax the structure again.

## Magnetism of Cs8Sr2Mn2HgPb3Br24, polymorph S594

These runs look for the magnetic ground state. They fix a Hubbard U, try several fillings of the open shells, and go on to compare spin orders where there are any to compare.

Starting structure, polymorph S594, as r²SCAN+rVV10 relaxed it
atoms  volume (Å³ an atom)
40     37.085

Our DFT code, linear response in r²SCAN+U, polymorph S594, in a first state, with U in = Mn 4.0 eV, cell repeated 1×1×1
Crystal: 40 atoms, lattice volume = 1483.395 Å³
Mn (atom 0 and its equivalents): n₀ = 5.1865, χ₀ = -0.0534 eV⁻¹, χ = -0.0463 eV⁻¹, U = 2.850 eV
Mn (atom 1 and its equivalents): n₀ = 5.1878, χ₀ = -0.0535 eV⁻¹, χ = -0.0465 eV⁻¹, U = 2.812 eV

Our DFT code, linear response in r²SCAN+U, polymorph S594, in the lowest state of the search below, with U in = Mn 2.83 eV, cell repeated 1×1×1
Crystal: 40 atoms, lattice volume = 1483.395 Å³
Mn (atom 0 and its equivalents): n₀ = 5.2108, χ₀ = -0.0642 eV⁻¹, χ = -0.0537 eV⁻¹, U = 3.035 eV
Mn (atom 1 and its equivalents): n₀ = 5.2122, χ₀ = -0.0641 eV⁻¹, χ = -0.0538 eV⁻¹, U = 2.989 eV

U by element, polymorph S594. The U used comes from the state before the last search, as the mean over that element's sites, and the last column is how far it moves when recalculated in that search's lowest state
element  U used (eV)  from             change (eV)
Mn       2.83         linear response  0.18

Occupation-matrix control in r²SCAN+U, polymorph S594, Mn with 5 electrons: 5 of 5 starts converged (the shell has 1 high-spin filling), and the lowest 5 are listed
start                        above lowest (eV an ion)  gap (eV)  moments (μB)
↑ z2 xz yz x2-y2 xy, ↓ none  0.0000                    2.16      Mn +4.57,+4.54
↑ xz yz x2-y2 xy, ↓ xy       2.0269                    1.85      Mn +2.81,+2.81
↑ xz yz x2-y2 xy, ↓ yz       2.5657                    0.92      Mn +2.89,+2.88
↑ xz yz xy, ↓ yz xy          3.9744                    1.87      Mn +0.96,+0.94
↑ xz yz xy, ↓ xz yz          4.0278                    1.89      Mn +0.96,+0.96

Our DFT code, U-ramping in r²SCAN+U, polymorph S594 (some columns)
ramp step   1: up U = 0.0000 eV  F+E_penalty+E_count = -177091.06442350 eV  (n_scf = 22, accepted)
ramp step   2: up U = 0.2500 eV  F+E_penalty+E_count = -177090.98774730 eV  (n_scf = 9, accepted)
ramp step   3: up U = 0.5000 eV  F+E_penalty+E_count = -177090.91307091 eV  (n_scf = 9, accepted)
ramp step   4: up U = 1.0000 eV  F+E_penalty+E_count = -177090.76946049 eV  (n_scf = 11, accepted)
ramp step   5: up U = 1.5000 eV  F+E_penalty+E_count = -177090.63311346 eV  (n_scf = 11, accepted)
ramp step   6: up U = 2.2500 eV  F+E_penalty+E_count = -177090.44127767 eV  (n_scf = 11, accepted)
ramp step   7: up U = 2.8300 eV  F+E_penalty+E_count = -177090.30263462 eV  (n_scf = 10, accepted)

The routes to the ground state at that U, polymorph S594. Each is named for its start, which the run is free to leave. The fillings tried have the nominal charge's count of electrons, or one within an electron of it. Where none of them beat the state that the search began with, an element's lowest filling is that state's
route                          E (eV)         gap (eV)  moments (μB)
lowest of all                  -177090.30571  2.188     Mn +4.57,-4.54
each element's lowest filling  -177090.30263  2.158     Mn +4.57,+4.54
Our code's search              -177090.30571  2.188     Mn +4.57,-4.54
U-ramping                      -177090.30263  2.158     Mn +4.57,+4.54

The state that goes on, after relaxation of the cell and atoms in r²SCAN+U+D4, polymorph S594
state      atoms  volume (Å³ an atom)  space group  E (eV)         gap (eV)  moments (μB)
filling 1  40     37.847               P1           -177093.24343  2.068     Mn +4.59,+4.57

The primitive cell to which the supercells and wavevectors below refer, and its spins, polymorph S594
a =  11.8244   0.0023  -0.0060  (Å; length 11.824)
b =  -5.9105  11.2542  -0.0168  (Å; length 12.712)
c =   5.9023  -0.0370  11.3720  (Å; length 12.813)
element  fractional position   moment (μB)
Mn       0.9986 0.2522 0.2604  +4.59
Mn       0.7552 0.2558 0.7490  +4.57

Collinear spin orders in r²SCAN+U, polymorph S594: the lowest 14 of 15, each against parallel spins in its own supercell (rows of the matrix on the primitive cell)
supercell    spins  above parallel (meV a primitive cell)  gap (eV)
101/011/002  uudd   -2.866                                 2.18
101/010/002  uudd   -2.864                                 2.19
100/011/002  uddu   -2.582                                 2.17
100/010/001  ud     -2.548                                 2.14
100/020/001  uddu   -2.528                                 2.20
100/010/002  uddu   -1.947                                 2.13
101/010/002  uuud   -1.740                                 2.13
100/011/002  uuud   -1.292                                 2.14
100/020/001  uuud   -1.213                                 2.13
100/010/002  uuud   -1.065                                 2.11
101/011/002  uddu   -0.646                                 2.16
101/010/002  uddu   -0.623                                 2.12
100/010/002  uudd   -0.357                                 2.15
100/011/002  uudd   -0.293                                 2.15

The order that is called the lowest from here on, polymorph S594
uudd in 101/010/002
It lies 0.002 meV a primitive cell above uudd in 101/011/002, and is taken because a near-tie goes to the earlier supercell in a fixed list, and to parallel spins.

Heisenberg fit, E = −Σ J s·s′ over pairs of unit spins within 13.14 Å, polymorph S594: 15 orders, rms energy 1.790 meV, rms miss of an order that is left out 0.222 meV
pair   distance (Å)  pairs a cell  J (meV)         error (meV)
Mn–Mn  5.56–5.56     1             -1.103          0.051
Mn–Mn  8.29–8.30     2             -0.059          0.027
Mn–Mn  11.82–11.82   2             -0.099          0.023
Mn–Mn  12.61–12.61   1             -0.024          0.037
Mn–Mn  12.71–12.72   4             -0.016          0.013
Mn–Mn  12.73–12.73   1             -0.026          0.037
Mn–Mn  12.81–12.83   4             0.003           0.013
Mn–Mn  13.05–13.05   1             not determined
Mn–Mn  13.08–13.08   1             not determined

Our DFT code, HSE06, polymorph S594, the lowest order, run in supercell 101/010/002
Crystal: 80 atoms, lattice volume = 3027.747 Å³
Magnetization: 0.0000 μB (352.0000 up, 352.0000 down)
Absolute magnetization: 20.1611 μB (∫|ρ↑−ρ↓|, with the PAW one-centre terms)
E sigma→0 (E₀):  -353490.833680 eV

Our DFT code, HSE06, polymorph S594, a rival (ud in 100/010/001), run in supercell 101/010/002
Crystal: 80 atoms, lattice volume = 3027.747 Å³
Magnetization: 0.0000 μB (352.0000 up, 352.0000 down)
Absolute magnetization: 20.1422 μB (∫|ρ↑−ρ↓|, with the PAW one-centre terms)
E sigma→0 (E₀):  -353490.830814 eV

Classical Monte Carlo on the fitted couplings, without anisotropy, polymorph S594. Those that aren't determined keep the damped fit's own values. The order parameter m is the root of the spins' share in their strongest wavevector, and the other columns are the largest cell's. χ is from the net moment's mean square with nothing subtracted, so in a cell with a net moment it grows with the cell
T (K)  m, 576 spins  m, 1280 spins  m, 4032 spins  C (k_B a spin)  χ (μB/T a spin)  net moment / saturation  wavevector
0.28   0.719         0.892          0.886          1.03            0.274            0.002                    0.5 0.25 0.75
0.372  0.594         0.854          0.844          1.05            0.297            0.002                    0.5 0.25 0.75
0.494  0.482         0.792          0.786          1.12            0.327            0.003                    0.5 0.25 0.75
0.655  0.451         0.706          0.697          1.12            0.331            0.003                    0.5 0.25 0.75
0.869  0.382         0.503          0.457          1.80            0.319            0.003                    0.5 0.25 0.75
1.15   0.267         0.195          0.122          0.89            0.333            0.004                    0.5 0.25 0.75
1.53   0.199         0.148          0.093          0.82            0.292            0.004                    0.5 0.25 0.75
2      0.179         0.128          0.079          0.79            0.293            0.005                    0.5 0.25 0.75

Peaks in that Monte Carlo, polymorph S594
spins  peak of m's variance (K)  maximum of smoothed C (K)  its height (k_B a spin)
576    0.46                      0.655                      1.29
1280   0.98                      0.869                      1.44
4032   0.91                      0.81                       1.66
peak of m's variance for 8 sets of couplings drawn from the fit's errors, each cooled through half as many temperatures, 576 spins (K): 0.34, 0.29, 0.78, 0.52, 0.84, 0.45, 0.22, 0.54
their standard deviation (K): 0.22
m at the lowest temperature (0.12 K), from the smallest cell to the largest: 0.819, 0.955, 0.952
the largest cell's strongest wavevector at the 29 temperatures below the peak: 0.5 0.25 0.75 at 29
its highest m there: 0.952

The lowest order after its own relaxation in r²SCAN+U+D4, polymorph S594. A supercell has its own k-mesh, so this energy doesn't compare with the primitive cell's
state         atoms  volume (Å³ an atom)  space group  E (eV)         gap (eV)  moments (μB)
lowest order  80     37.847               P1           -354186.49932  2.196     Mn +4.59,+4.57,-4.59,-4.57



Our DFT code, the lowest of the runs with spin–orbit coupling, polymorph S594. Fully relativistic potentials give this energy a zero of its own
Magnetization: |M| = 0.0000 μB,  M = (+0.0000, -0.0000, -0.0000) μB
E sigma→0 (E₀):  -353537.183155 eV
--- Hubbard shell moments (per corrected site; Tr N in electrons; μ in μ_B) ---
  shell 0 (Mn): Tr N=5.2025  μ_S=(+0.4608, +0.9318, +4.6496)  μ_L=(+0.0007, +0.0015, +0.0069)  μ=(+0.4615, +0.9333, +4.6565)
  shell 1 (Mn): Tr N=5.2043  μ_S=(+0.4605, +0.9316, +4.6475)  μ_L=(+0.0008, +0.0013, +0.0075)  μ=(+0.4612, +0.9330, +4.6551)
  shell 2 (Mn): Tr N=5.2025  μ_S=(-0.4608, -0.9318, -4.6496)  μ_L=(-0.0007, -0.0015, -0.0069)  μ=(-0.4615, -0.9333, -4.6565)
  shell 3 (Mn): Tr N=5.2043  μ_S=(-0.4605, -0.9316, -4.6475)  μ_L=(-0.0008, -0.0013, -0.0075)  μ=(-0.4612, -0.9330, -4.6551)

Our DFT code, high-frequency dielectric tensor by linear response in HSE06, polymorph S594, and the hybrid's share of exact exchange
  3.323    0.026   -0.027
  0.026    3.273    0.009
 -0.027    0.009    3.284
3 / trace = 3 / 9.880 = 0.304
Our DFT code warned that the k-mesh looks too coarse for this response.

On the structure relaxed in r2SCAN+EpsX+D4, polymorph S594 (80 atoms, P1, 37.374 Å³ an atom). The gaps are between the points of a coarse k-mesh, and so are upper limits
method and order                E (eV)         gap (eV)  net moment (μB)  moments (μB)
r2SCAN+EpsX+D4, lowest order    -354136.49535  4.242     0.0              Mn +4.59,+4.59,-4.59,-4.59
r2SCAN+EpsX+D4, parallel spins  -354136.48598  4.162     20.0             Mn +4.60,+4.59,+4.60,+4.59
HSE06+D4, lowest order          -353506.31886  2.933     0.0              Mn +4.54,+4.53,-4.54,-4.53

The lowest order's own cell after that relaxation, and its moments over 0.3 μB, polymorph S594
a =  -5.8888  11.2115  -0.0290  (Å; length 12.664)
b =  -5.8728  -0.0370  11.3429  (Å; length 12.773)
c =  11.7507  11.1529  11.3334  (Å; length 19.771)
element  fractional position   moment (μB)
Mn       0.1224 0.1320 0.1299  +4.59
Mn       0.5044 0.9974 0.7522  +4.59
Mn       0.6224 0.6320 0.6299  -4.59
Mn       0.0044 0.4974 0.2522  -4.59

### Limits

An order is the lowest only among the collinear ones that were tried, and on the one state of the open shells that they started from. Any temperature is for classical spins with fitted couplings. For an open f shell that isn't half filled, those leave out the shell's large anisotropy, and the temperature is no prediction.

## Charges and bonding of Cs8Sr2Mn2HgPb3Br24 in polymorph S594

It is one ordered structure, in space group P1.

Bader's analysis divides space at the surfaces across which the electron density has no gradient, so that each nucleus has a basin. The basins were found in the density of all electrons, rebuilt from the projector-augmented waves, with the weights of Yu and Trinkle in critic2. The smooth valence density was then added up in them, since a grid can't resolve the cusps at the nuclei.

The cell has 40 atoms, and these vectors in Å, which fix the axes x, y and z and all fractional coordinates: a₁ = (11.7638, 0.0016, -0.0064); a₂ = (5.8830, 11.1852, -0.0154); a₃ = (5.8716, -0.0296, 11.2713). The density is that of r²SCAN+rVV10 in VASP at 600 eV, on a 2×2×2 mesh of k-points, and is tabulated on a grid of 200×216×216 points. A Hubbard U − J of 1.7 eV on the d shell of Mn is added, as calculated in VASP for this composition, chosen within the range tried to match HSE06's moment, and the structure is kept as it was relaxed, without a U and with the relaxation's own spins. The spins are in the lowest collinear order that was found for a cell of 40 atoms, with opposed sublattices.

```
       N       E                     dE             d eps       ncg     rms          rms(c)
DAV:   1     0.525526249368E+04    0.52553E+04   -0.15312E+05  7680   0.171E+03
DAV:   2     0.251309704819E+03   -0.50040E+04   -0.48181E+04 11805   0.674E+02
DAV:   3    -0.847581330522E+03   -0.10989E+04   -0.10576E+04 13575   0.339E+02
DAV:   4    -0.967467360148E+03   -0.11989E+03   -0.11817E+03 13905   0.111E+02
DAV:   5    -0.976035569267E+03   -0.85682E+01   -0.84821E+01 12840   0.318E+01
DAV:   6    -0.976929293629E+03   -0.89372E+00   -0.88742E+00 12720   0.114E+01    0.384E+01
DAV:   7    -0.877474440010E+03    0.99455E+02   -0.98238E+01 12480   0.579E+01    0.212E+01
DAV:   8    -0.876821676540E+03    0.65276E+00   -0.65046E+00 14100   0.154E+01    0.174E+01
DAV:   9    -0.875055993640E+03    0.17657E+01   -0.80623E+00 12720   0.155E+01    0.100E+01
DAV:  10    -0.875465621396E+03   -0.40963E+00   -0.37758E+00 12855   0.558E+00    0.618E+00
DAV:  11    -0.875518552559E+03   -0.52931E-01   -0.36721E-01 13185   0.342E+00    0.413E+00
DAV:  12    -0.875453529227E+03    0.65023E-01   -0.36516E-01 13215   0.312E+00    0.126E+00
DAV:  13    -0.875454470715E+03   -0.94149E-03   -0.61026E-02 12240   0.840E-01    0.549E-01
DAV:  14    -0.875455210058E+03   -0.73934E-03   -0.72607E-03 13785   0.691E-01    0.248E-01
DAV:  15    -0.875455646245E+03   -0.43619E-03   -0.31223E-03 12675   0.244E-01    0.149E-01
DAV:  16    -0.875456056953E+03   -0.41071E-03   -0.13009E-03 12360   0.216E-01    0.103E-01
DAV:  17    -0.875456131948E+03   -0.74995E-04   -0.37427E-04 12285   0.888E-02    0.469E-02
DAV:  18    -0.875456095904E+03    0.36044E-04   -0.21176E-04 11985   0.114E-01    0.296E-02
DAV:  19    -0.875456124431E+03   -0.28528E-04   -0.46349E-05  7905   0.554E-02    0.196E-02
DAV:  20    -0.875456141880E+03   -0.17448E-04   -0.12980E-05  5880   0.494E-02    0.110E-02
DAV:  21    -0.875456136508E+03    0.53721E-05   -0.16471E-05  6300   0.273E-02
   1 F= -.87545614E+03 E0= -.87545614E+03  d E =-.955192E-33  mag=     0.0000
```

This is critic2's table, with the atoms in order of atomic number. Volumes are in bohr³, each of 0.14818 Å³. The last column has the valence electrons in each basin, and the columns cp, ncp and mult, which label the sites, aren't used. Nor are Pop and Lap, the sums of the whole density and its Laplacian, which the cusps spoil.

```
* Integrated atomic properties
# Integrable properties 1 to 4
# Id   cp   ncp   Name  Z   mult     Volume            Pop             Lap          electrons
  1    1    1      Mn   25  --   8.43221084E+01  2.29328508E+01 -2.37707284E+01  1.36364794E+01
  2    2    2      Mn   25  --   8.52096786E+01  2.30730743E+01 -3.25930469E+00  1.36377761E+01
  3    3    3      Br   35  --   2.65948108E+02  3.63193248E+01 -3.70174672E+00  7.52837500E+00
  4    4    4      Br   35  --   2.77701646E+02  3.53012193E+01  3.99186549E+00  7.67499013E+00
  5    5    5      Br   35  --   3.06346250E+02  3.56177657E+01 -8.73718318E+00  7.75248324E+00
  6    6    6      Br   35  --   2.77041489E+02  3.45355464E+01  2.83205250E-01  7.67249607E+00
  7    7    7      Br   35  --   2.93390247E+02  3.45216804E+01  1.44612687E+00  7.74173672E+00
  8    8    8      Br   35  --   3.10041048E+02  4.40197355E+01 -3.37526203E+01  7.75525701E+00
  9    9    9      Br   35  --   2.71099160E+02  3.44025015E+01 -5.16941866E-01  7.58303414E+00
  10   10   10     Br   35  --   2.68005851E+02  3.48878356E+01  4.56325934E+00  7.63716257E+00
  11   11   11     Br   35  --   2.69658644E+02  3.74824218E+01  6.85448834E+00  7.74334444E+00
  12   12   12     Br   35  --   2.84647969E+02  3.50577737E+01 -8.96996065E-02  7.73257263E+00
  13   13   13     Br   35  --   2.61559452E+02  4.10205811E+01 -7.91293347E+00  7.72025329E+00
  14   14   14     Br   35  --   2.78055541E+02  3.46585551E+01  2.02130933E+01  7.74205971E+00
  15   15   15     Br   35  --   2.78072448E+02  3.47598970E+01  4.10989436E-01  7.77039367E+00
  16   16   16     Br   35  --   2.99871539E+02  3.45673434E+01  5.70273421E+00  7.80319409E+00
  17   17   17     Br   35  --   3.09970069E+02  3.49101272E+01  1.16573786E+01  7.75021322E+00
  18   18   18     Br   35  --   2.76854252E+02  3.44160475E+01  3.14092905E+00  7.75845247E+00
  19   19   19     Br   35  --   2.84024961E+02  3.45465764E+01 -1.16603651E+00  7.73266359E+00
  20   20   20     Br   35  --   3.10065053E+02  3.51724104E+01  3.67457258E+01  7.74967975E+00
  21   21   21     Br   35  --   2.67805199E+02  3.46682522E+01 -9.47797040E-01  7.69222764E+00
  22   22   22     Br   35  --   2.52750015E+02  3.46588697E+01 -1.64929727E+00  7.75112787E+00
  23   23   23     Br   35  --   2.63068080E+02  3.58537386E+01  3.09092471E+01  7.68696959E+00
  24   24   24     Br   35  --   2.70603167E+02  3.50391386E+01 -1.04676102E+00  7.71516736E+00
  25   25   25     Br   35  --   2.57919721E+02  3.49783157E+01  1.64408559E+00  7.68924169E+00
  26   26   26     Br   35  --   2.71419878E+02  3.51619829E+01 -1.88573452E+01  7.72872095E+00
  27   27   27     Sr   38  --   1.27752663E+02  3.54714244E+01 -5.16090975E+00  8.43808146E+00
  28   28   28     Sr   38  --   1.26217754E+02  4.10284885E+01 -4.49575914E+01  8.44065289E+00
  29   29   29     Cs   55  --   2.81017390E+02  5.25400746E+01  1.97623945E+00  8.13426832E+00
  30   30   30     Cs   55  --   2.78244178E+02  5.28345882E+01 -3.82664618E+00  8.13476848E+00
  31   31   31     Cs   55  --   2.78539541E+02  5.25566684E+01  5.46967211E+00  8.13608469E+00
  32   32   32     Cs   55  --   2.76275488E+02  5.39366983E+01 -3.48377125E+00  8.13655640E+00
  33   33   33     Cs   55  --   2.78603493E+02  5.26029123E+01 -1.57024420E-01  8.13865259E+00
  34   34   34     Cs   55  --   2.75068400E+02  5.24613218E+01  1.92445893E+00  8.13844887E+00
  35   35   35     Cs   55  --   2.79671998E+02  5.26082754E+01 -8.73156556E-01  8.13460354E+00
  36   36   36     Cs   55  --   2.82581854E+02  5.55962058E+01 -8.21911461E+00  8.13662159E+00
  37   37   37     Hg   80  --   1.52917500E+02  7.68752439E+01 -9.63097088E+00  1.92410976E+01
  38   38   38     Pb   82  --   1.65688936E+02  8.01102282E+01  4.44884737E-01  1.47985867E+01
  39   39   39     Pb   82  --   1.62953009E+02  7.66592853E+01  4.33998599E+01  1.47979224E+01
  40   40   40     Pb   82  --   1.69457978E+02  7.98941063E+01  9.39336783E-01  1.48075817E+01
------------------------------------------------------------------------------------------------
  Sum                            1.00104418E+04  1.71773909E+03 -7.95732369E-11  3.58000000E+02
```

critic2 took 16.4 s, reading the grids included, with 16 threads (AMD EPYC).

The basins hold 358.000 of the cell's 358 valence electrons, and fill 1483.39 of its 1483.39 Å³. An atom's charge is the valence count that the calculation gives it, less the electrons N in its basin. Its radius is that of a sphere of the basin's volume.

The moments are sums of VASP's spin density in soft-edged spheres round the atoms, as large as can be without overlapping (radii Mn 1.17 Å). They miss the spin between the spheres, so they can lie below VASP's projected moments.

| Site | Atoms | Fractional position | Valence | N | Charge (e) | Volume (Å³) | Radius (Å) | Moment in a sphere (μB) |
| --- | --- | --- | --- | --- | --- | --- | --- | --- |
| Cs1 | 1 | 0.738 0.027 0.993 | 9 | 8.134 | +0.866 | 41.64 | 2.15 | 0.00 |
| Cs2 | 1 | 0.507 0.004 0.503 | 9 | 8.135 | +0.865 | 41.23 | 2.14 | 0.00 |
| Cs3 | 1 | 0.998 0.485 0.014 | 9 | 8.136 | +0.864 | 41.28 | 2.14 | 0.00 |
| Cs4 | 1 | 0.765 0.476 0.499 | 9 | 8.137 | +0.863 | 40.94 | 2.14 | 0.00 |
| Cs5 | 1 | 0.232 0.038 0.009 | 9 | 8.139 | +0.861 | 41.28 | 2.14 | 0.00 |
| Cs6 | 1 | 0.981 0.016 0.497 | 9 | 8.138 | +0.862 | 40.76 | 2.13 | 0.00 |
| Cs7 | 1 | 0.505 0.492 0.003 | 9 | 8.135 | +0.865 | 41.44 | 2.15 | 0.00 |
| Cs8 | 1 | 0.264 0.467 0.496 | 9 | 8.137 | +0.863 | 41.87 | 2.15 | 0.00 |
| Sr1 | 1 | 0.496 0.750 0.257 | 10 | 8.438 | +1.562 | 18.93 | 1.65 | 0.00 |
| Sr2 | 1 | 0.254 0.742 0.746 | 10 | 8.441 | +1.559 | 18.70 | 1.65 | 0.00 |
| Mn1 | 1 | 0.748 0.253 0.261 | 15 | 13.636 | +1.364 | 12.50 | 1.44 | +4.52 |
| Mn2 | 1 | 0.498 0.255 0.749 | 15 | 13.638 | +1.362 | 12.63 | 1.44 | -4.52 |
| Hg | 1 | 0.273 0.249 0.245 | 20 | 19.241 | +0.759 | 22.66 | 1.76 | 0.00 |
| Pb1 | 1 | 0.001 0.758 0.242 | 16 | 14.799 | +1.201 | 24.55 | 1.80 | +0.01 |
| Pb2 | 1 | 0.744 0.758 0.752 | 16 | 14.798 | +1.202 | 24.15 | 1.79 | 0.00 |
| Pb3 | 1 | 0.001 0.246 0.755 | 16 | 14.808 | +1.192 | 25.11 | 1.82 | 0.00 |
| Br1 | 1 | 0.115 0.477 0.286 | 7 | 7.528 | -0.528 | 39.41 | 2.11 | 0.00 |
| Br2 | 1 | 0.861 0.799 0.497 | 7 | 7.675 | -0.675 | 41.15 | 2.14 | 0.00 |
| Br3 | 1 | 0.747 0.745 0.262 | 7 | 7.753 | -0.753 | 45.40 | 2.21 | 0.00 |
| Br4 | 1 | 0.907 0.503 0.696 | 7 | 7.673 | -0.673 | 41.05 | 2.14 | 0.00 |
| Br5 | 1 | 0.659 0.688 0.004 | 7 | 7.742 | -0.742 | 43.48 | 2.18 | 0.00 |
| Br6 | 1 | 0.515 0.731 0.736 | 7 | 7.755 | -0.755 | 45.94 | 2.22 | 0.00 |
| Br7 | 1 | 0.397 0.020 0.196 | 7 | 7.583 | -0.583 | 40.17 | 2.12 | 0.00 |
| Br8 | 1 | 0.154 0.202 0.496 | 7 | 7.637 | -0.637 | 39.71 | 2.12 | 0.00 |
| Br9 | 1 | 0.975 0.250 0.258 | 7 | 7.743 | -0.743 | 39.96 | 2.12 | +0.02 |
| Br10 | 1 | 0.100 0.995 0.827 | 7 | 7.733 | -0.733 | 42.18 | 2.16 | 0.00 |
| Br11 | 1 | 0.841 0.291 0.022 | 7 | 7.720 | -0.720 | 38.76 | 2.10 | +0.01 |
| Br12 | 1 | 0.737 0.252 0.746 | 7 | 7.742 | -0.742 | 41.20 | 2.14 | -0.01 |
| Br13 | 1 | 0.600 0.487 0.303 | 7 | 7.770 | -0.770 | 41.21 | 2.14 | +0.02 |
| Br14 | 1 | 0.325 0.835 0.502 | 7 | 7.803 | -0.803 | 44.44 | 2.20 | 0.00 |
| Br15 | 1 | 0.251 0.766 0.232 | 7 | 7.750 | -0.750 | 45.93 | 2.22 | 0.00 |
| Br16 | 1 | 0.408 0.479 0.692 | 7 | 7.758 | -0.758 | 41.03 | 2.14 | -0.02 |
| Br17 | 1 | 0.162 0.670 0.997 | 7 | 7.733 | -0.733 | 42.09 | 2.16 | 0.00 |
| Br18 | 1 | 0.986 0.770 0.755 | 7 | 7.750 | -0.750 | 45.95 | 2.22 | 0.00 |
| Br19 | 1 | 0.882 0.016 0.209 | 7 | 7.692 | -0.692 | 39.68 | 2.12 | +0.01 |
| Br20 | 1 | 0.638 0.214 0.498 | 7 | 7.751 | -0.751 | 37.45 | 2.08 | 0.00 |
| Br21 | 1 | 0.517 0.248 0.250 | 7 | 7.687 | -0.687 | 38.98 | 2.10 | +0.01 |
| Br22 | 1 | 0.587 0.027 0.783 | 7 | 7.715 | -0.715 | 40.10 | 2.12 | -0.01 |
| Br23 | 1 | 0.363 0.293 0.983 | 7 | 7.689 | -0.689 | 38.22 | 2.09 | -0.01 |
| Br24 | 1 | 0.256 0.254 0.752 | 7 | 7.729 | -0.729 | 40.22 | 2.13 | -0.01 |

For an error bar the charges were found again in r²SCAN+U with lighter settings: 500 eV, a 1×1×1 mesh, a grid of 162×180×180 points and no rVV10.

```
* Integrated atomic properties
# Integrable properties 1 to 4
# Id   cp   ncp   Name  Z   mult     Volume            Pop             Lap          electrons
  1    1    1      Mn   25  --   8.43838205E+01  2.32982896E+01  9.65882238E+00  1.36344033E+01
  2    2    2      Mn   25  --   8.51874778E+01  2.28548175E+01  7.96681762E+00  1.36383722E+01
  3    3    3      Br   35  --   2.66019905E+02  3.44092401E+01 -2.03846261E+00  7.53125884E+00
  4    4    4      Br   35  --   2.77799759E+02  3.42765348E+01 -7.38403756E-01  7.67887037E+00
  5    5    5      Br   35  --   3.05725515E+02  4.07470948E+01  4.57414591E+01  7.74373554E+00
  6    6    6      Br   35  --   2.77108851E+02  3.43901660E+01  7.87812965E-01  7.67531282E+00
  7    7    7      Br   35  --   2.93475384E+02  3.43316144E+01 -4.87925684E+00  7.74455452E+00
  8    8    8      Br   35  --   3.09361989E+02  3.42133896E+01  1.14795236E+01  7.74497555E+00
  9    9    9      Br   35  --   2.71435966E+02  3.50332571E+01 -1.58779657E+00  7.59142073E+00
  10   10   10     Br   35  --   2.67982645E+02  3.42596835E+01  8.51779145E+00  7.63806163E+00
  11   11   11     Br   35  --   2.69295498E+02  3.49175684E+01 -4.56127062E+01  7.73750982E+00
  12   12   12     Br   35  --   2.84741413E+02  4.00168772E+01  1.83130791E+00  7.73474506E+00
  13   13   13     Br   35  --   2.61487381E+02  3.44314621E+01 -4.78662025E+00  7.72057741E+00
  14   14   14     Br   35  --   2.77832463E+02  3.43160260E+01 -3.37174742E+01  7.73947941E+00
  15   15   15     Br   35  --   2.78200721E+02  3.43585656E+01  1.62001643E+00  7.77530970E+00
  16   16   16     Br   35  --   2.99899975E+02  3.47274302E+01 -5.16801293E+00  7.80373175E+00
  17   17   17     Br   35  --   3.09271719E+02  3.45725305E+01  1.02141345E+01  7.74075542E+00
  18   18   18     Br   35  --   2.77045998E+02  3.48117864E+01 -3.67045386E+00  7.76283357E+00
  19   19   19     Br   35  --   2.84122213E+02  3.42660794E+01  5.79334073E-01  7.73582039E+00
  20   20   20     Br   35  --   3.09351253E+02  3.44462692E+01  6.14863954E+00  7.73937994E+00
  21   21   21     Br   35  --   2.67635527E+02  3.43565118E+01 -8.93186804E-02  7.69020193E+00
  22   22   22     Br   35  --   2.52862378E+02  3.42722363E+01 -2.45439793E+00  7.75545557E+00
  23   23   23     Br   35  --   2.62604399E+02  3.44014224E+01  2.24282819E+01  7.67986359E+00
  24   24   24     Br   35  --   2.70771127E+02  4.53221872E+01  1.38970971E+01  7.72057007E+00
  25   25   25     Br   35  --   2.58132715E+02  3.47703711E+01  5.01939133E+00  7.69484717E+00
  26   26   26     Br   35  --   2.71140123E+02  3.42621823E+01  6.07569725E+00  7.72575302E+00
  27   27   27     Sr   38  --   1.28082691E+02  3.49817611E+01 -8.83448392E+00  8.44539803E+00
  28   28   28     Sr   38  --   1.26564784E+02  3.49934292E+01  1.03166575E+01  8.44953640E+00
  29   29   29     Cs   55  --   2.81122785E+02  5.25845690E+01  3.64909607E+00  8.13117624E+00
  30   30   30     Cs   55  --   2.78310837E+02  5.23707012E+01 -1.00366161E+01  8.13098644E+00
  31   31   31     Cs   55  --   2.78592864E+02  5.22795958E+01  5.20904134E+00  8.13235047E+00
  32   32   32     Cs   55  --   2.76331558E+02  5.25321993E+01  1.78205552E+00  8.13285629E+00
  33   33   33     Cs   55  --   2.78695778E+02  5.23851063E+01 -6.94549522E+00  8.13550135E+00
  34   34   34     Cs   55  --   2.75110051E+02  5.27665974E+01  4.28112013E-01  8.13455995E+00
  35   35   35     Cs   55  --   2.79762547E+02  5.19505738E+01  8.29062642E-01  8.13106441E+00
  36   36   36     Cs   55  --   2.82703700E+02  5.45772032E+01  2.15100252E+00  8.13358661E+00
  37   37   37     Hg   80  --   1.53288240E+02  8.42860146E+01  1.62528823E+01  1.92502456E+01
  38   38   38     Pb   82  --   1.66288674E+02  7.45795358E+01 -5.03885180E+01  1.48087989E+01
  39   39   39     Pb   82  --   1.63332878E+02  7.48829540E+01 -2.96406807E+01  1.48041867E+01
  40   40   40     Pb   82  --   1.69378154E+02  7.94665523E+01  1.80046606E+01  1.48019546E+01
------------------------------------------------------------------------------------------------
  Sum                            1.00104418E+04  1.70070039E+03 -5.37347944E-11  3.58000001E+02
```

critic2 took 33.9 s, reading the grids included, with 16 threads (Intel(R) Xeon(R) Processor).

Then they were found with those settings in the hybrid HSE06, with no U.

```
       N       E                     dE             d eps       ncg     rms          rms(c)
DAV:   1    -0.195309994373E+03   -0.19531E+03   -0.11478E+01  1200   0.223E+01    0.339E+01
DAV:   2    -0.195275289031E+03    0.34705E-01   -0.53287E-01  1440   0.262E+00    0.302E+01
DAV:   3    -0.195203590546E+03    0.71698E-01   -0.10120E-01  1260   0.174E+00    0.240E+01
DAV:   4    -0.195179480899E+03    0.24110E-01   -0.40805E-02  1320   0.106E+00    0.186E+01
DAV:   5    -0.195171595722E+03    0.78852E-02   -0.13736E-02  1440   0.605E-01    0.144E+01
DAV:   6    -0.195168896520E+03    0.26992E-02   -0.42479E-03  1140   0.344E-01    0.110E+01
DAV:   7    -0.195167942126E+03    0.95439E-03   -0.15455E-03  1080   0.208E-01    0.845E+00
DAV:   8    -0.195167607185E+03    0.33494E-03   -0.59609E-04   960   0.129E-01    0.645E+00
DAV:   9    -0.195167493184E+03    0.11400E-03   -0.27548E-04   840   0.959E-02    0.488E+00
DAV:  10    -0.195167461809E+03    0.31375E-04   -0.17038E-04   840   0.766E-02    0.370E+00
DAV:  11    -0.195167466069E+03   -0.42598E-05   -0.14216E-04   840   0.666E-02    0.281E+00
DAV:  12    -0.195167481996E+03   -0.15927E-04   -0.10335E-04   840   0.614E-02    0.213E+00
DAV:  13    -0.195167497109E+03   -0.15113E-04   -0.71150E-05   840   0.588E-02    0.162E+00
DAV:  14    -0.195167510693E+03   -0.13584E-04   -0.48367E-05   840   0.477E-02
   1 F= -.19516751E+03 E0= -.19516751E+03  d E =-.756648E-98  mag=     0.0000
```

```
* Integrated atomic properties
# Integrable properties 1 to 4
# Id   cp   ncp   Name  Z   mult     Volume            Pop             Lap          electrons
  1    1    1      Mn   25  --   8.50868010E+01  2.33112494E+01  7.99242093E+00  1.36474435E+01
  2    2    2      Mn   25  --   8.58393562E+01  2.28658350E+01  7.42198261E+00  1.36497339E+01
  3    3    3      Br   35  --   2.66492443E+02  3.44165098E+01 -1.89431463E+00  7.53765426E+00
  4    4    4      Br   35  --   2.78523432E+02  3.42855856E+01 -6.62489587E-01  7.68744298E+00
  5    5    5      Br   35  --   3.06233124E+02  4.07520619E+01  4.43125972E+01  7.74826159E+00
  6    6    6      Br   35  --   2.77862204E+02  3.43995199E+01  7.99464422E-01  7.68410641E+00
  7    7    7      Br   35  --   2.93925330E+02  3.43371952E+01 -4.76439483E+00  7.74971996E+00
  8    8    8      Br   35  --   3.09936286E+02  3.42183209E+01  1.22704412E+01  7.75069595E+00
  9    9    9      Br   35  --   2.71627597E+02  3.50366929E+01 -1.68385772E+00  7.59429907E+00
  10   10   10     Br   35  --   2.68610825E+02  3.42694005E+01  8.54688718E+00  7.64692272E+00
  11   11   11     Br   35  --   2.69555030E+02  3.49207391E+01 -4.10539825E+01  7.73977864E+00
  12   12   12     Br   35  --   2.85263046E+02  4.00226266E+01  1.53745192E+00  7.74050408E+00
  13   13   13     Br   35  --   2.61870139E+02  3.44362974E+01 -4.88199343E+00  7.72448779E+00
  14   14   14     Br   35  --   2.78249781E+02  3.43198629E+01 -3.06265910E+01  7.74292163E+00
  15   15   15     Br   35  --   2.78202206E+02  3.43575272E+01  1.81082677E+00  7.77490034E+00
  16   16   16     Br   35  --   2.99986236E+02  3.47267343E+01 -5.69793787E+00  7.80530055E+00
  17   17   17     Br   35  --   3.09761943E+02  3.45776214E+01  9.32258077E+00  7.74526154E+00
  18   18   18     Br   35  --   2.77036410E+02  3.48101313E+01 -3.98921118E+00  7.76240212E+00
  19   19   19     Br   35  --   2.84559674E+02  3.42716105E+01  1.12121903E+00  7.74107521E+00
  20   20   20     Br   35  --   3.09854836E+02  3.44511423E+01  4.45355957E+00  7.74496190E+00
  21   21   21     Br   35  --   2.68043901E+02  3.43619840E+01 -7.65347069E-02  7.69461660E+00
  22   22   22     Br   35  --   2.52804221E+02  3.42707093E+01 -2.34756967E+00  7.75400874E+00
  23   23   23     Br   35  --   2.62788815E+02  3.44055232E+01  2.13266900E+01  7.68245997E+00
  24   24   24     Br   35  --   2.71094982E+02  4.53254185E+01  1.48425193E+01  7.72336379E+00
  25   25   25     Br   35  --   2.58321959E+02  3.47746074E+01  4.77988136E+00  7.69802188E+00
  26   26   26     Br   35  --   2.71523077E+02  3.42664235E+01  1.12925810E+01  7.72948873E+00
  27   27   27     Sr   38  --   1.28072522E+02  3.49830264E+01 -1.03288151E+01  8.44742142E+00
  28   28   28     Sr   38  --   1.26554901E+02  3.49947490E+01  9.61542373E+00  8.45190775E+00
  29   29   29     Cs   55  --   2.80862047E+02  5.25835469E+01  2.69321004E+00  8.12952153E+00
  30   30   30     Cs   55  --   2.78049010E+02  5.23695434E+01 -1.00205813E+01  8.13042897E+00
  31   31   31     Cs   55  --   2.78335296E+02  5.22785970E+01  5.08771396E+00  8.13179083E+00
  32   32   32     Cs   55  --   2.76041886E+02  5.25308908E+01  1.82014345E+00  8.13227556E+00
  33   33   33     Cs   55  --   2.78439286E+02  5.23841445E+01 -7.14625352E+00  8.13420988E+00
  34   34   34     Cs   55  --   2.74816305E+02  5.27654927E+01  7.07424981E-01  8.13445435E+00
  35   35   35     Cs   55  --   2.79490832E+02  5.19495731E+01  9.95783201E-01  8.13017549E+00
  36   36   36     Cs   55  --   2.82527866E+02  5.45762107E+01  2.59893966E+00  8.13235442E+00
  37   37   37     Hg   80  --   1.51994771E+02  8.42546132E+01  1.41603511E+01  1.92195948E+01
  38   38   38     Pb   82  --   1.64002553E+02  7.45499649E+01 -4.66434989E+01  1.47792784E+01
  39   39   39     Pb   82  --   1.61136608E+02  7.48542518E+01 -2.79960521E+01  1.47757801E+01
  40   40   40     Pb   82  --   1.67064219E+02  7.94349250E+01  1.03039847E+01  1.47709741E+01
------------------------------------------------------------------------------------------------
  Sum                            1.00104418E+04  1.70070086E+03 -4.76365614E-11  3.58000001E+02
```

The error bar is the root of the sum of the squares of the two changes in each element's mean. It covers the settings and the choice between these two functionals, and not the choice of how to divide space.

| Element | First run (e) | Lighter settings (e) | HSE06 (e) | ± |
| --- | --- | --- | --- | --- |
| Cs | +0.864 | +0.867 | +0.868 | 0.004 |
| Sr | +1.561 | +1.553 | +1.550 | 0.008 |
| Mn | +1.363 | +1.364 | +1.351 | 0.012 |
| Hg | +0.759 | +0.750 | +0.780 | 0.032 |
| Pb | +1.199 | +1.195 | +1.225 | 0.030 |
| Br | -0.713 | -0.713 | -0.717 | 0.004 |

Hirshfeld's rule divides space otherwise. It shares the density at each point among the atoms in proportion to their free, neutral densities, and usually gives smaller charges. Here it was applied to the smooth valence density of the first run.

```
* Integrated atomic properties
# Integrable properties 1 to 4
# Id   cp   ncp   Name  Z   mult     Volume            Pop             Lap          electrons
  1    1    1      Mn   25  --   1.64183669E+02  2.40390980E+01  1.72027819E+00  1.47117637E+01
  2    2    2      Mn   25  --   1.66410447E+02  2.41721309E+01  1.68776309E+00  1.47057278E+01
  3    3    3      Br   35  --   2.13442924E+02  3.59371055E+01 -7.33671907E-01  7.15550128E+00
  4    4    4      Br   35  --   2.13449467E+02  3.48220764E+01 -1.00180770E+00  7.20473383E+00
  5    5    5      Br   35  --   2.19685627E+02  3.50517528E+01 -1.21183036E+00  7.19839474E+00
  6    6    6      Br   35  --   2.13484760E+02  3.40541957E+01 -1.00476659E+00  7.20002621E+00
  7    7    7      Br   35  --   2.14982932E+02  3.39725275E+01 -1.16771543E+00  7.20472039E+00
  8    8    8      Br   35  --   2.21019152E+02  4.34574138E+01 -1.26645630E+00  7.20476114E+00
  9    9    9      Br   35  --   2.09640524E+02  3.39486872E+01 -8.89670925E-01  7.14129965E+00
  10   10   10     Br   35  --   2.12563204E+02  3.44565043E+01 -8.72079247E-01  7.21429562E+00
  11   11   11     Br   35  --   2.10214393E+02  3.69634363E+01 -1.03915158E+00  7.23686152E+00
  12   12   12     Br   35  --   2.11170741E+02  3.45118194E+01 -1.16907976E+00  7.19881256E+00
  13   13   13     Br   35  --   2.03466998E+02  4.04860252E+01 -1.12708762E+00  7.19769804E+00
  14   14   14     Br   35  --   2.10072631E+02  3.41119315E+01 -1.12081511E+00  7.20699295E+00
  15   15   15     Br   35  --   2.04666409E+02  3.41493664E+01 -1.23792464E+00  7.17560113E+00
  16   16   16     Br   35  --   2.11041656E+02  3.39498863E+01 -1.32749763E+00  7.20152405E+00
  17   17   17     Br   35  --   2.20909637E+02  3.43459760E+01 -1.20049684E+00  7.19787165E+00
  18   18   18     Br   35  --   2.03973309E+02  3.38074099E+01 -1.21044978E+00  7.16640038E+00
  19   19   19     Br   35  --   2.10829720E+02  3.40072045E+01 -1.14705435E+00  7.20553139E+00
  20   20   20     Br   35  --   2.21474420E+02  3.46138658E+01 -1.18426952E+00  7.20280156E+00
  21   21   21     Br   35  --   2.06970127E+02  3.41382188E+01 -1.05682140E+00  7.17390598E+00
  22   22   22     Br   35  --   1.97706543E+02  3.40862937E+01 -1.12494030E+00  7.19242546E+00
  23   23   23     Br   35  --   2.06640236E+02  3.53748778E+01 -9.44341622E-01  7.21896651E+00
  24   24   24     Br   35  --   2.07262033E+02  3.44939032E+01 -1.06699734E+00  7.18334454E+00
  25   25   25     Br   35  --   2.05388944E+02  3.44905638E+01 -9.44714686E-01  7.21328629E+00
  26   26   26     Br   35  --   2.07629197E+02  3.46262194E+01 -1.10522223E+00  7.20402120E+00
  27   27   27     Sr   38  --   3.04461109E+02  3.67802020E+01  2.73682135E+00  9.71373868E+00
  28   28   28     Sr   38  --   3.04488387E+02  4.23464656E+01  2.78304765E+00  9.72469424E+00
  29   29   29     Cs   55  --   3.88320649E+02  5.31922431E+01  1.63236651E+00  8.77150343E+00
  30   30   30     Cs   55  --   3.82380911E+02  5.34894299E+01  1.63771913E+00  8.77454728E+00
  31   31   31     Cs   55  --   3.83286242E+02  5.32090093E+01  1.63198329E+00  8.77350985E+00
  32   32   32     Cs   55  --   3.80343680E+02  5.45904927E+01  1.63840050E+00  8.77532459E+00
  33   33   33     Cs   55  --   3.85686746E+02  5.32561576E+01  1.63862623E+00  8.77681406E+00
  34   34   34     Cs   55  --   3.79826101E+02  5.31185329E+01  1.63724842E+00  8.78048429E+00
  35   35   35     Cs   55  --   3.85856500E+02  5.32603216E+01  1.63608483E+00  8.77180298E+00
  36   36   36     Cs   55  --   3.90189325E+02  5.62452276E+01  1.62011521E+00  8.77081165E+00
  37   37   37     Hg   80  --   1.80783404E+02  7.71928428E+01  1.45191803E-02  1.95495821E+01
  38   38   38     Pb   82  --   2.53577593E+02  8.08883259E+01  1.38455133E+00  1.55662830E+01
  39   39   39     Pb   82  --   2.51249694E+02  7.74514831E+01  1.42421735E+00  1.55793440E+01
  40   40   40     Pb   82  --   2.51711715E+02  8.06498628E+01  1.33112061E+00  1.55542898E+01
------------------------------------------------------------------------------------------------
  Sum                            1.00104418E+04  1.71773909E+03 -1.48655510E-09  3.58000000E+02
```

critic2 took 47.6 s, reading the grids included, with 16 threads (AMD EPYC).

| Element | Valence | Mean N | Hirshfeld charge (e) | Bader charge (e) |
| --- | --- | --- | --- | --- |
| Cs | 9 | 8.774 | +0.226 | +0.864 |
| Sr | 10 | 9.719 | +0.281 | +1.561 |
| Mn | 15 | 14.709 | +0.291 | +1.363 |
| Hg | 20 | 19.550 | +0.450 | +0.759 |
| Pb | 16 | 15.567 | +0.433 | +1.199 |
| Br | 7 | 7.196 | -0.196 | -0.713 |

The nominal charges are oxidation states that were assumed with the composition, and not calculated, so they need not be this structure's. Against them the mean Bader charges are Cs +0.86 for +1 (86%), Sr +1.56 for +2 (78%), Mn +1.36 for +2 (68%), Hg +0.76 for +2 (38%), Pb +1.20 for +2 (60%) and Br -0.71 for -1 (71%).

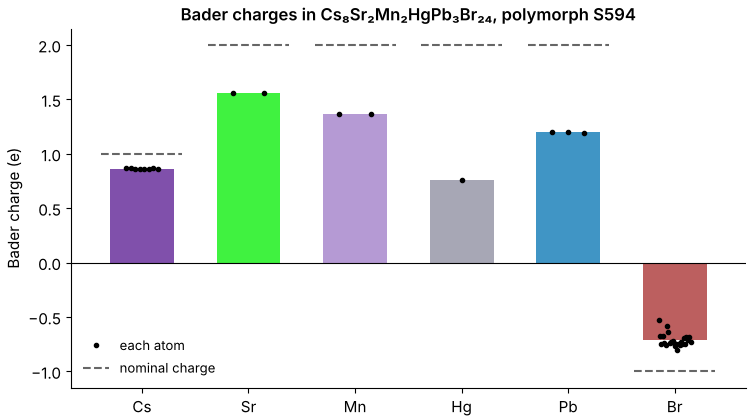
The Bader charge of each atom (dots) and each element's mean (bars), with the assumed nominal charges (dashed).

Neighbours are pairs with no third atom in the sphere that they span, and within 1.2 times either atom's nearest distance, with each distance scaled by the two covalent radii. A contact with under a fifth of the density of the densest one between the same elements is left out, as is one whose line dips twice. Along each pair's straight line the density of all electrons was interpolated, and its least value found. That lies close to the bond critical point of an unbent bond. It is low where closed shells touch, and higher where electrons are shared. Its place divides the distance into two radii.

| Pair | Distance (Å) | In the cell | Least density (e/Å³) | First radius (Å) | Second radius (Å) |
| --- | --- | --- | --- | --- | --- |
| Hg–Br1 | 2.603 | 1 | 0.441 | 1.28 | 1.33 |
| Hg–Br7 | 2.623 | 1 | 0.421 | 1.29 | 1.34 |
| Hg–Br21 | 2.890 | 1 | 0.244 | 1.42 | 1.47 |
| Hg–Br8 | 2.894 | 1 | 0.244 | 1.42 | 1.48 |
| Hg–Br23 | 2.996 | 1 | 0.199 | 1.47 | 1.53 |
| Mn2–Br22 | 2.587 | 1 | 0.314 | 1.14 | 1.45 |
| Mn2–Br16 | 2.588 | 1 | 0.312 | 1.14 | 1.45 |
| Mn1–Br9 | 2.642 | 1 | 0.288 | 1.16 | 1.48 |
| Mn1–Br13 | 2.659 | 1 | 0.269 | 1.17 | 1.49 |
| Mn2–Br23 | 2.678 | 1 | 0.264 | 1.18 | 1.50 |
| Mn1–Br19 | 2.717 | 1 | 0.239 | 1.20 | 1.52 |
| Mn1–Br20 | 2.717 | 1 | 0.243 | 1.20 | 1.52 |
| Mn1–Br11 | 2.724 | 1 | 0.239 | 1.20 | 1.53 |
| Mn2–Br12 | 2.772 | 1 | 0.218 | 1.22 | 1.55 |
| Mn1–Br21 | 2.809 | 1 | 0.201 | 1.24 | 1.57 |
| Mn2–Br24 | 2.840 | 1 | 0.189 | 1.25 | 1.59 |
| Mn2–Br20 | 2.862 | 1 | 0.181 | 1.26 | 1.60 |
| Pb1–Br2 | 2.913 | 1 | 0.253 | 1.43 | 1.49 |
| Pb1–Br19 | 2.913 | 1 | 0.252 | 1.43 | 1.49 |
| Pb2–Br4 | 2.923 | 1 | 0.248 | 1.43 | 1.49 |
| Pb2–Br2 | 2.926 | 1 | 0.246 | 1.43 | 1.49 |
| Pb1–Br17 | 2.928 | 1 | 0.248 | 1.43 | 1.49 |
| Pb3–Br10 | 2.934 | 1 | 0.245 | 1.44 | 1.50 |
| Pb2–Br18 | 2.937 | 1 | 0.240 | 1.44 | 1.50 |
| Pb2–Br5 | 2.940 | 1 | 0.240 | 1.44 | 1.50 |
| Pb1–Br15 | 2.943 | 1 | 0.237 | 1.44 | 1.50 |
| Pb3–Br4 | 2.947 | 1 | 0.237 | 1.44 | 1.50 |
| Pb1–Br3 | 2.956 | 1 | 0.232 | 1.45 | 1.51 |
| Pb3–Br8 | 2.961 | 1 | 0.232 | 1.45 | 1.51 |
| Pb2–Br6 | 2.965 | 1 | 0.228 | 1.45 | 1.51 |
| Pb3–Br24 | 3.024 | 1 | 0.205 | 1.48 | 1.54 |
| Pb2–Br22 | 3.028 | 1 | 0.200 | 1.48 | 1.54 |
| Pb3–Br11 | 3.051 | 1 | 0.195 | 1.49 | 1.56 |
| Pb3–Br12 | 3.132 | 1 | 0.167 | 1.53 | 1.60 |
| Pb1–Br1 | 3.179 | 1 | 0.147 | 1.56 | 1.62 |
| Sr1–Br14 | 2.922 | 1 | 0.199 | 1.37 | 1.55 |
| Sr1–Br5 | 2.936 | 1 | 0.192 | 1.38 | 1.56 |
| Sr2–Br17 | 2.939 | 1 | 0.190 | 1.38 | 1.56 |
| Sr2–Br14 | 2.944 | 1 | 0.189 | 1.38 | 1.56 |
| Sr1–Br3 | 2.948 | 1 | 0.185 | 1.39 | 1.56 |
| Sr1–Br15 | 2.952 | 1 | 0.183 | 1.39 | 1.56 |
| Sr2–Br18 | 2.954 | 1 | 0.182 | 1.39 | 1.57 |
| Sr2–Br6 | 2.955 | 1 | 0.183 | 1.39 | 1.57 |
| Sr2–Br10 | 2.974 | 1 | 0.176 | 1.40 | 1.58 |
| Sr1–Br13 | 2.989 | 1 | 0.169 | 1.40 | 1.58 |
| Sr2–Br16 | 2.993 | 1 | 0.166 | 1.41 | 1.59 |
| Sr1–Br7 | 3.109 | 1 | 0.127 | 1.46 | 1.65 |
| Cs5–Br10 | 3.558 | 1 | 0.078 | 1.78 | 1.78 |
| Cs3–Br17 | 3.587 | 1 | 0.073 | 1.79 | 1.79 |
| Cs2–Br20 | 3.602 | 1 | 0.072 | 1.80 | 1.80 |
| Cs5–Br7 | 3.618 | 1 | 0.069 | 1.81 | 1.81 |
| Cs7–Br17 | 3.618 | 1 | 0.069 | 1.81 | 1.81 |
| Cs6–Br2 | 3.623 | 1 | 0.069 | 1.81 | 1.81 |
| Cs6–Br20 | 3.623 | 1 | 0.070 | 1.81 | 1.81 |
| Cs6–Br14 | 3.626 | 1 | 0.068 | 1.81 | 1.81 |
| Cs8–Br4 | 3.628 | 1 | 0.068 | 1.81 | 1.81 |
| Cs1–Br10 | 3.638 | 1 | 0.067 | 1.82 | 1.82 |
| Cs3–Br11 | 3.654 | 1 | 0.066 | 1.83 | 1.83 |
| Cs3–Br5 | 3.654 | 1 | 0.065 | 1.83 | 1.83 |
| Cs1–Br7 | 3.663 | 1 | 0.064 | 1.83 | 1.83 |
| Cs7–Br11 | 3.663 | 1 | 0.065 | 1.83 | 1.83 |
| Cs8–Br13 | 3.667 | 1 | 0.064 | 1.83 | 1.83 |
| Cs8–Br16 | 3.671 | 1 | 0.063 | 1.84 | 1.84 |
| Cs2–Br14 | 3.677 | 1 | 0.062 | 1.84 | 1.84 |
| Cs5–Br9 | 3.680 | 1 | 0.063 | 1.84 | 1.84 |
| Cs3–Br23 | 3.691 | 1 | 0.061 | 1.85 | 1.85 |
| Cs8–Br21 | 3.697 | 1 | 0.061 | 1.85 | 1.85 |
| Cs7–Br5 | 3.699 | 1 | 0.060 | 1.85 | 1.85 |
| Cs7–Br23 | 3.702 | 1 | 0.060 | 1.85 | 1.85 |
| Cs2–Br2 | 3.708 | 1 | 0.059 | 1.85 | 1.85 |
| Cs4–Br9 | 3.717 | 1 | 0.058 | 1.86 | 1.86 |
| Cs4–Br4 | 3.726 | 1 | 0.057 | 1.86 | 1.86 |
| Cs4–Br16 | 3.740 | 1 | 0.055 | 1.87 | 1.87 |
| Cs4–Br13 | 3.745 | 1 | 0.055 | 1.87 | 1.87 |
| Cs4–Br1 | 3.748 | 1 | 0.054 | 1.87 | 1.87 |
| Cs2–Br8 | 3.750 | 1 | 0.055 | 1.88 | 1.88 |
| Cs8–Br24 | 3.751 | 1 | 0.054 | 1.88 | 1.88 |
| Cs6–Br8 | 3.756 | 1 | 0.054 | 1.88 | 1.88 |
| Cs4–Br12 | 3.758 | 1 | 0.054 | 1.88 | 1.88 |
| Cs6–Br9 | 3.761 | 1 | 0.054 | 1.88 | 1.88 |
| Cs1–Br12 | 3.766 | 1 | 0.053 | 1.88 | 1.88 |
| Cs8–Br1 | 3.770 | 1 | 0.053 | 1.89 | 1.89 |
| Cs5–Br24 | 3.775 | 1 | 0.052 | 1.89 | 1.89 |
| Cs5–Br22 | 3.779 | 1 | 0.052 | 1.89 | 1.89 |
| Cs1–Br19 | 3.780 | 1 | 0.051 | 1.89 | 1.89 |
| Cs1–Br21 | 3.809 | 1 | 0.049 | 1.90 | 1.90 |
| Cs3–Br9 | 3.820 | 1 | 0.048 | 1.87 | 1.95 |
| Cs5–Br19 | 3.820 | 1 | 0.048 | 1.91 | 1.91 |
| Cs1–Br22 | 3.831 | 1 | 0.047 | 1.92 | 1.92 |
| Cs6–Br12 | 3.842 | 1 | 0.046 | 1.92 | 1.92 |
| Cs4–Br6 | 3.898 | 1 | 0.042 | 1.91 | 1.99 |
| Cs7–Br21 | 3.908 | 1 | 0.041 | 1.91 | 1.99 |
| Cs3–Br24 | 3.917 | 1 | 0.040 | 1.92 | 2.00 |
| Cs1–Br18 | 3.933 | 1 | 0.039 | 1.93 | 2.01 |
| Cs7–Br12 | 3.945 | 1 | 0.038 | 1.93 | 2.01 |
| Cs2–Br24 | 3.950 | 1 | 0.038 | 1.94 | 2.01 |
| Cs2–Br21 | 3.956 | 1 | 0.037 | 1.94 | 2.02 |
| Cs5–Br15 | 3.961 | 1 | 0.037 | 1.94 | 2.02 |
| Cs2–Br3 | 3.968 | 1 | 0.036 | 1.94 | 2.02 |
| Cs7–Br15 | 4.014 | 1 | 0.034 | 1.97 | 2.05 |
| Cs6–Br18 | 4.016 | 1 | 0.034 | 1.97 | 2.05 |
| Cs7–Br6 | 4.029 | 1 | 0.033 | 1.97 | 2.05 |
| Cs4–Br3 | 4.030 | 1 | 0.033 | 1.97 | 2.06 |
| Cs3–Br3 | 4.032 | 1 | 0.032 | 1.98 | 2.06 |
| Cs2–Br6 | 4.044 | 1 | 0.032 | 1.98 | 2.06 |
| Cs8–Br20 | 4.068 | 1 | 0.030 | 1.99 | 2.07 |
| Cs5–Br23 | 4.070 | 1 | 0.030 | 1.99 | 2.08 |
| Cs6–Br15 | 4.079 | 1 | 0.030 | 2.00 | 2.08 |
| Cs8–Br8 | 4.112 | 1 | 0.028 | 2.01 | 2.10 |
| Cs5–Br11 | 4.145 | 1 | 0.026 | 2.03 | 2.11 |
| Cs1–Br23 | 4.156 | 1 | 0.026 | 2.04 | 2.12 |
| Cs2–Br22 | 4.168 | 1 | 0.025 | 2.04 | 2.13 |
| Cs1–Br11 | 4.176 | 1 | 0.025 | 2.05 | 2.13 |
| Cs4–Br20 | 4.230 | 1 | 0.022 | 2.07 | 2.16 |
| Cs3–Br1 | 4.236 | 1 | 0.021 | 2.08 | 2.16 |
| Cs4–Br8 | 4.258 | 1 | 0.021 | 2.09 | 2.17 |
| Cs2–Br19 | 4.311 | 1 | 0.019 | 2.11 | 2.20 |
| Cs6–Br19 | 4.325 | 1 | 0.019 | 2.12 | 2.21 |
| Cs6–Br22 | 4.334 | 1 | 0.019 | 2.12 | 2.21 |
| Cs7–Br1 | 4.393 | 1 | 0.017 | 2.15 | 2.24 |
| Cs8–Hg | 4.572 | 1 | 0.020 | 2.19 | 2.38 |

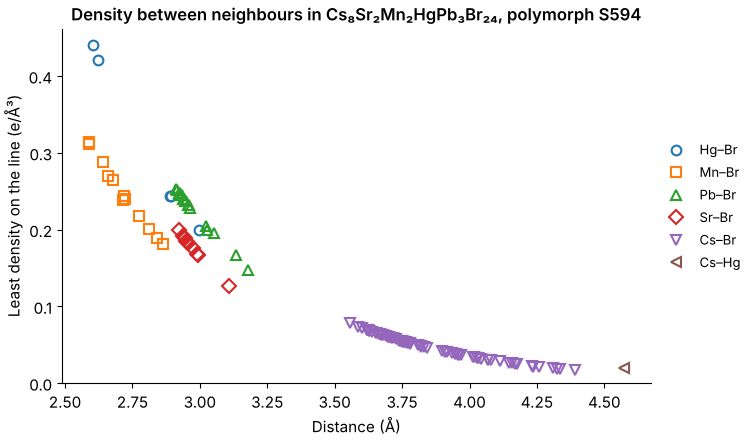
The least electron density on the straight line between each pair of neighbours, against their distance.

This is the density in e/Å³ along the densest contact of each pair of elements, against the share of the way from the first atom to the second.

| Share | Hg–Br, 2.60 Å | Mn–Br, 2.59 Å | Pb–Br, 2.91 Å | Sr–Br, 2.92 Å | Cs–Br, 3.56 Å | Cs–Hg, 4.57 Å |
| --- | --- | --- | --- | --- | --- | --- |
| 0.15 | 27.1 | 15.2 | 20.4 | 8.08 | 8.06 | 2.61 |
| 0.20 | 11.8 | 6.77 | 8.31 | 3.39 | 2.29 | 1.08 |
| 0.25 | 5.37 | 2.68 | 3.27 | 1.96 | 1.17 | 0.481 |
| 0.30 | 2.42 | 1.1 | 1.39 | 1.04 | 0.638 | 0.196 |
| 0.35 | 1.18 | 0.531 | 0.676 | 0.528 | 0.328 | 0.0778 |
| 0.40 | 0.675 | 0.346 | 0.388 | 0.289 | 0.168 | 0.0347 |
| 0.45 | 0.481 | 0.316 | 0.274 | 0.205 | 0.0965 | 0.0217 |
| 0.50 | 0.441 | 0.362 | 0.254 | 0.211 | 0.0777 | 0.0208 |
| 0.55 | 0.494 | 0.466 | 0.301 | 0.281 | 0.0968 | 0.0265 |
| 0.60 | 0.63 | 0.64 | 0.414 | 0.413 | 0.157 | 0.0401 |
| 0.65 | 0.856 | 0.899 | 0.616 | 0.634 | 0.279 | 0.0704 |
| 0.70 | 1.2 | 1.27 | 0.932 | 0.963 | 0.504 | 0.147 |
| 0.75 | 1.83 | 1.93 | 1.42 | 1.46 | 0.889 | 0.368 |
| 0.80 | 4.21 | 4.37 | 2.67 | 2.67 | 1.53 | 1.15 |
| 0.85 | 17.4 | 17.9 | 10 | 9.87 | 3.84 | 4.35 |

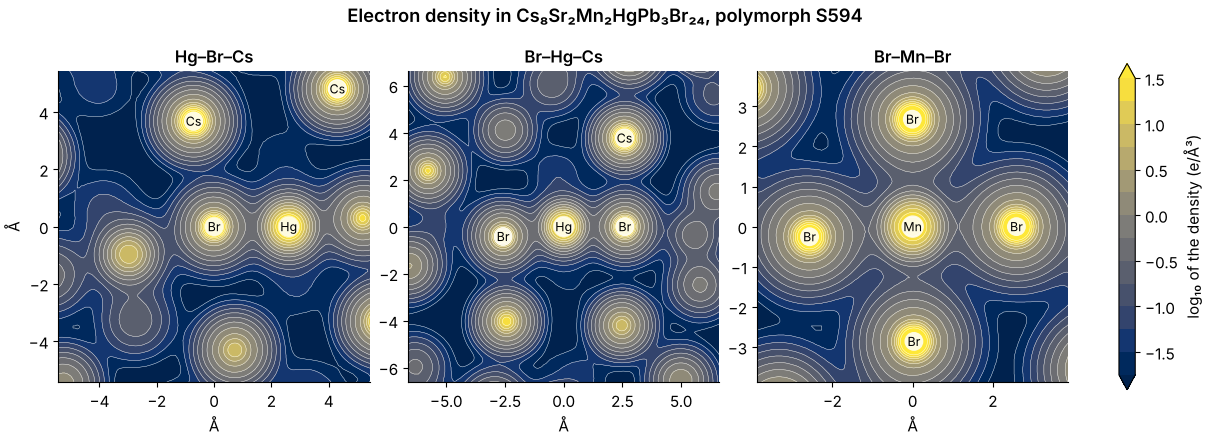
The density of all electrons in planes through Hg–Br–Cs, Br–Hg–Cs and Br–Mn–Br, with contours a quarter of a decade apart. Atoms within 0.35 Å of a plane are labelled.

The electron localisation function, ELF, is near 1 where electrons pair, 0.5 in a uniform gas, and near 0 between closed shells. It was found from the smooth valence orbitals, as the mean of the two spins', on a grid of 70×80×80 points, so it is only qualitative near a nucleus, and means nothing inside the cores. These are its values along the same lines.

| Share | Hg–Br | Mn–Br | Pb–Br | Sr–Br | Cs–Br | Cs–Hg |
| --- | --- | --- | --- | --- | --- | --- |
| 0.25 | 0.54 | 0.58 | 0.24 | 0.88 | 0.91 | 0.86 |
| 0.30 | 0.45 | 0.31 | 0.39 | 0.82 | 0.87 | 0.71 |
| 0.35 | 0.33 | 0.14 | 0.42 | 0.56 | 0.77 | 0.30 |
| 0.40 | 0.23 | 0.12 | 0.30 | 0.21 | 0.42 | 0.04 |
| 0.45 | 0.22 | 0.29 | 0.20 | 0.10 | 0.10 | 0.01 |
| 0.50 | 0.33 | 0.52 | 0.25 | 0.20 | 0.05 | 0.01 |
| 0.55 | 0.54 | 0.72 | 0.44 | 0.52 | 0.17 | 0.02 |
| 0.60 | 0.72 | 0.82 | 0.67 | 0.78 | 0.54 | 0.05 |
| 0.65 | 0.80 | 0.86 | 0.80 | 0.85 | 0.79 | 0.10 |
| 0.70 | 0.82 | 0.86 | 0.85 | 0.88 | 0.87 | 0.18 |
| 0.75 | 0.80 | 0.83 | 0.85 | 0.87 | 0.89 | 0.27 |

| Pair | Mean ELF where the density is least |
| --- | --- |
| Hg–Br | 0.21 |
| Mn–Br | 0.23 |
| Pb–Br | 0.21 |
| Sr–Br | 0.10 |
| Cs–Br | 0.03 |
| Cs–Hg | 0.01 |

Its maxima above 0.6 that lie over 0.45 Å from every nucleus mark bonding pairs, lone pairs, or the closed outer shell of an anion or a cation. One this close to a heavy atom can lie inside its core. In a void with almost no density the function is unreliable. Those over 0.5 Å beyond the nearest atom's covalent radius aren't listed. This is the highest beside each site.

| Nearest site | ELF | Fractional position | Distance (Å) | Next nearest | Its distance (Å) |
| --- | --- | --- | --- | --- | --- |
| Cs8 | 0.91 | 0.343 0.412 0.500 | 0.88 | Br20 | 3.19 |
| Cs5 | 0.91 | 0.257 0.088 0.025 | 0.90 | Br7 | 3.05 |
| Cs4 | 0.91 | 0.757 0.412 0.488 | 0.90 | Br9 | 3.17 |
| Cs3 | 0.91 | 0.914 0.488 0.062 | 0.88 | Br11 | 3.18 |
| Cs1 | 0.91 | 0.786 0.025 0.912 | 0.92 | Br12 | 3.17 |
| Cs7 | 0.91 | 0.471 0.500 0.950 | 0.89 | Br17 | 3.08 |
| Cs2 | 0.91 | 0.586 0.000 0.500 | 0.88 | Br20 | 3.03 |
| Cs6 | 0.91 | 0.900 0.012 0.550 | 0.90 | Br2 | 3.19 |
| Br1 | 0.91 | 0.043 0.475 0.350 | 0.87 | Hg | 2.89 |
| Br7 | 0.90 | 0.400 0.025 0.125 | 0.87 | Hg | 2.89 |
| Br19 | 0.90 | 0.871 0.012 0.150 | 0.82 | Cs1 | 2.99 |
| Br23 | 0.90 | 0.300 0.362 0.988 | 0.84 | Mn2 | 2.96 |
| Br8 | 0.90 | 0.157 0.138 0.488 | 0.83 | Cs6 | 3.05 |
| Br20 | 0.90 | 0.671 0.138 0.500 | 0.85 | Mn1 | 3.00 |
| Br22 | 0.90 | 0.514 0.025 0.838 | 0.82 | Mn2 | 2.84 |
| Br4 | 0.90 | 0.986 0.500 0.650 | 0.82 | Cs8 | 2.81 |
| Br11 | 0.90 | 0.786 0.362 0.012 | 0.86 | Cs7 | 2.98 |
| Br2 | 0.90 | 0.886 0.850 0.500 | 0.83 | Cs6 | 2.79 |
| Br21 | 0.90 | 0.557 0.175 0.238 | 0.83 | Mn1 | 2.98 |
| Br16 | 0.90 | 0.414 0.475 0.625 | 0.84 | Mn2 | 2.86 |
| Br9 | 0.89 | 0.943 0.300 0.312 | 0.86 | Cs4 | 2.88 |
| Br17 | 0.89 | 0.143 0.612 0.012 | 0.82 | Cs3 | 2.83 |
| Br10 | 0.89 | 0.100 0.012 0.888 | 0.85 | Cs5 | 2.78 |
| Br24 | 0.89 | 0.229 0.325 0.725 | 0.85 | Mn2 | 3.01 |
| Br13 | 0.89 | 0.529 0.488 0.362 | 0.83 | Cs8 | 2.89 |
| Br5 | 0.89 | 0.743 0.638 0.988 | 0.84 | Cs3 | 2.85 |
| Br12 | 0.89 | 0.743 0.312 0.700 | 0.87 | Cs4 | 2.92 |
| Br14 | 0.89 | 0.243 0.888 0.512 | 0.84 | Cs6 | 2.82 |
| Sr1 | 0.89 | 0.471 0.812 0.250 | 0.71 | Br7 | 2.41 |
| Br15 | 0.89 | 0.271 0.788 0.162 | 0.83 | Pb1 | 3.05 |
| Br6 | 0.89 | 0.571 0.675 0.688 | 0.83 | Cs4 | 3.07 |
| Br18 | 0.89 | 0.986 0.825 0.700 | 0.88 | Pb2 | 3.09 |
| Sr2 | 0.89 | 0.286 0.700 0.700 | 0.71 | Br16 | 2.47 |
| Br3 | 0.89 | 0.700 0.788 0.325 | 0.85 | Pb1 | 3.04 |

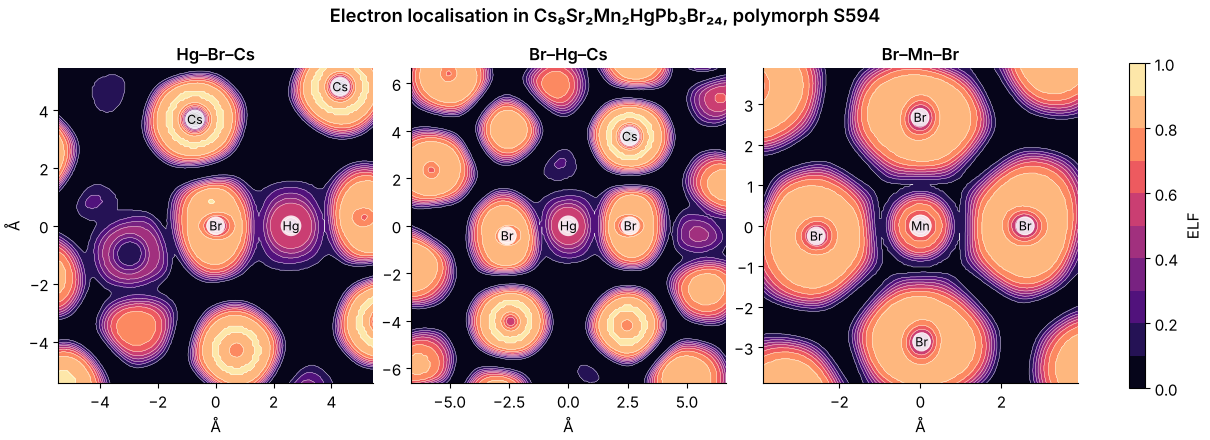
The electron localisation function of the valence electrons in planes through Hg–Br–Cs, Br–Hg–Cs and Br–Mn–Br. Atoms within 0.35 Å of a plane are labelled, and values inside their cores mean nothing. Any specks or ragged edges where the density is low are numerical noise.

VASP averages an electron's electrostatic energy in the smooth density over a small sphere round each nucleus. Between atoms of one element, a lower energy tends to bind the core electrons more tightly. It isn't a core level, which also feels exchange and correlation, and the true shape of the atom's own shells inside its sphere. So calculated core levels can split by more or less. These are VASP's values in eV, with the atoms in order of atomic number.

```
 average (electrostatic) potential at core
       1 -98.0190       2 -98.0752       3 -69.1158       4 -68.6338       5 -68.6386
       6 -68.6744       7 -68.5585       8 -68.4917       9 -69.1420      10 -68.6363
      11 -68.3430      12 -68.5575      13 -68.5440      14 -68.5916      15 -68.5826
      16 -68.4833      17 -68.6450      18 -68.6248      19 -68.5114      20 -68.4802
      21 -68.6980      22 -68.4304      23 -68.5576      24 -68.6298      25 -68.4861
      26 -68.5896      27 -64.2645      28 -64.0346      29 -76.7314      30 -76.6599
      31 -76.6247      32 -76.6475      33 -76.6509      34 -76.5707      35 -76.6722
      36 -76.7048      37 -99.7209      38 -60.3099      39 -60.1358      40 -60.3757
```

| Site | Energy at the core (eV) | Below the element's mean (eV) | Madelung potential of the Bader charges (V) | Of the nominal charges (V) |
| --- | --- | --- | --- | --- |
| Cs1 | -76.731 | +0.07 | -5.73 | -6.86 |
| Cs2 | -76.660 | 0.00 | -5.83 | -7.03 |
| Cs3 | -76.625 | -0.03 | -5.88 | -7.13 |
| Cs4 | -76.647 | -0.01 | -5.83 | -7.14 |
| Cs5 | -76.651 | -0.01 | -5.81 | -7.02 |
| Cs6 | -76.571 | -0.09 | -5.92 | -7.17 |
| Cs7 | -76.672 | +0.01 | -5.80 | -6.94 |
| Cs8 | -76.705 | +0.05 | -5.69 | -6.90 |
| Sr1 | -64.264 | +0.11 | -11.06 | -14.83 |
| Sr2 | -64.035 | -0.11 | -11.35 | -15.05 |
| Mn1 | -98.019 | -0.03 | -11.72 | -16.75 |
| Mn2 | -98.075 | +0.03 | -11.68 | -16.69 |
| Hg | -99.721 | 0.00 | -7.44 | -15.30 |
| Pb1 | -60.310 | +0.04 | -9.42 | -14.98 |
| Pb2 | -60.136 | -0.14 | -9.65 | -15.06 |
| Pb3 | -60.376 | +0.10 | -9.10 | -14.33 |
| Br1 | -69.116 | +0.51 | +3.86 | +8.34 |
| Br2 | -68.634 | +0.02 | +5.16 | +7.92 |
| Br3 | -68.639 | +0.03 | +6.12 | +7.96 |
| Br4 | -68.674 | +0.06 | +5.14 | +8.02 |
| Br5 | -68.558 | -0.05 | +6.02 | +8.01 |
| Br6 | -68.492 | -0.12 | +5.97 | +7.89 |
| Br7 | -69.142 | +0.53 | +4.61 | +8.47 |
| Br8 | -68.636 | +0.03 | +4.50 | +8.13 |
| Br9 | -68.343 | -0.27 | +5.50 | +7.98 |
| Br10 | -68.558 | -0.05 | +5.90 | +8.05 |
| Br11 | -68.544 | -0.07 | +5.66 | +8.15 |
| Br12 | -68.592 | -0.02 | +5.90 | +8.27 |
| Br13 | -68.583 | -0.03 | +6.47 | +8.24 |
| Br14 | -68.483 | -0.13 | +6.78 | +8.02 |
| Br15 | -68.645 | +0.03 | +6.11 | +8.01 |
| Br16 | -68.625 | +0.01 | +6.38 | +8.27 |
| Br17 | -68.511 | -0.10 | +5.86 | +7.89 |
| Br18 | -68.480 | -0.13 | +5.86 | +7.81 |
| Br19 | -68.698 | +0.09 | +5.43 | +8.04 |
| Br20 | -68.430 | -0.18 | +5.95 | +8.08 |
| Br21 | -68.558 | -0.05 | +5.11 | +8.35 |
| Br22 | -68.630 | +0.02 | +5.80 | +8.41 |
| Br23 | -68.486 | -0.12 | +5.09 | +8.25 |
| Br24 | -68.590 | -0.02 | +5.70 | +8.09 |

The Madelung potentials are Ewald sums over point charges at the other nuclei. A higher one binds electrons more tightly, but it leaves out the atom's own charge and the shapes of its neighbours, so it need not follow small shifts. Their energy, E = ½ Σ qV, is -3.04 eV per atom with the Bader charges and -6.21 with the nominal ones.

## Thermal expansion and heat capacity of polymorph S594

The phonons here are calculated in the learned interatomic potential that was used for the structure search.

A harmonic crystal doesn't expand. A real one does because its frequencies change with strain, so that straining it can lower the phonons' free energy at the cost of some elastic energy. Two routes are taken. The first expands to first order about the static structure, which gives every direction. The second finds the least of the free energy over several volumes, which also gives the bulk modulus against temperature, but it keeps the static shape of the cell at each volume. Neither includes the change of frequency that the phonons' own amplitudes bring.

### Polymorph S594

The structure (P1, 40 atoms) was taken from DFT and relaxed again in the learned potential, since phonons need a structure at rest in the forces that are used. Its volume went from 37.085 to 36.724 Å³ per atom, a change of −1.0%, and the furthest that an atom moved within the cell was 0.279 Å. The conventional cell is then a = 11.695, b = 12.569 and c = 12.700 Å, with α = 77.2°, β = 62.6° and γ = 62.4°.

The force constants come from moving each of the 40 atoms of the primitive cell by ±0.02 Å along three axes, in a supercell of 1200 atoms whose shortest repeat is 37.0 Å. On a mesh of 8×8×6 wave vectors, which avoids Γ, the frequencies reach 6.51 THz and average 2.31 THz. The lowest is 0.05 THz, so none is imaginary.

The mesh's modes are spread as follows, per atom of the crystal. Each mode is divided among the elements by their shares of its kinetic energy.

| Frequency (THz) | All | Mn | Br | Sr | Cs | Hg | Pb |
| --- | --- | --- | --- | --- | --- | --- | --- |
| 0.00 to 0.22 | 0.0139 | 0.0001 | 0.0080 | 0.0002 | 0.0044 | 0.0003 | 0.0010 |
| 0.22 to 0.43 | 0.0643 | 0.0007 | 0.0329 | 0.0010 | 0.0224 | 0.0024 | 0.0050 |
| 0.43 to 0.65 | 0.1466 | 0.0014 | 0.0668 | 0.0020 | 0.0608 | 0.0069 | 0.0087 |
| 0.65 to 0.87 | 0.1878 | 0.0016 | 0.0818 | 0.0025 | 0.0799 | 0.0105 | 0.0115 |
| 0.87 to 1.09 | 0.2066 | 0.0023 | 0.0977 | 0.0035 | 0.0727 | 0.0152 | 0.0152 |
| 1.09 to 1.30 | 0.2289 | 0.0029 | 0.1257 | 0.0042 | 0.0668 | 0.0079 | 0.0213 |
| 1.30 to 1.52 | 0.2126 | 0.0032 | 0.1195 | 0.0046 | 0.0609 | 0.0048 | 0.0197 |
| 1.52 to 1.74 | 0.2074 | 0.0030 | 0.1338 | 0.0038 | 0.0462 | 0.0037 | 0.0169 |
| 1.74 to 1.95 | 0.2319 | 0.0030 | 0.1512 | 0.0038 | 0.0532 | 0.0031 | 0.0176 |
| 1.95 to 2.17 | 0.2184 | 0.0035 | 0.1419 | 0.0037 | 0.0497 | 0.0021 | 0.0174 |
| 2.17 to 2.39 | 0.1820 | 0.0037 | 0.1242 | 0.0034 | 0.0369 | 0.0027 | 0.0111 |
| 2.39 to 2.60 | 0.1758 | 0.0056 | 0.1239 | 0.0043 | 0.0280 | 0.0023 | 0.0117 |
| 2.60 to 2.82 | 0.1112 | 0.0050 | 0.0821 | 0.0040 | 0.0110 | 0.0011 | 0.0080 |
| 2.82 to 3.04 | 0.0452 | 0.0026 | 0.0267 | 0.0061 | 0.0015 | 0.0002 | 0.0081 |
| 3.04 to 3.26 | 0.1012 | 0.0057 | 0.0624 | 0.0123 | 0.0019 | 0.0006 | 0.0182 |
| 3.26 to 3.47 | 0.0586 | 0.0036 | 0.0379 | 0.0057 | 0.0007 | 0.0003 | 0.0103 |
| 3.47 to 3.69 | 0.0499 | 0.0042 | 0.0371 | 0.0029 | 0.0004 | 0.0003 | 0.0049 |
| 3.69 to 3.91 | 0.0448 | 0.0057 | 0.0312 | 0.0032 | 0.0004 | 0.0002 | 0.0041 |
| 3.91 to 4.12 | 0.0540 | 0.0114 | 0.0339 | 0.0048 | 0.0003 | 0.0001 | 0.0036 |
| 4.12 to 4.34 | 0.0734 | 0.0161 | 0.0415 | 0.0115 | 0.0004 | 0.0002 | 0.0038 |
| 4.34 to 4.56 | 0.0400 | 0.0062 | 0.0274 | 0.0044 | 0.0002 | 0.0001 | 0.0016 |
| 4.56 to 4.78 | 0.0496 | 0.0091 | 0.0321 | 0.0066 | 0.0003 | 0.0002 | 0.0014 |
| 4.78 to 4.99 | 0.0508 | 0.0071 | 0.0344 | 0.0079 | 0.0002 | 0.0001 | 0.0011 |
| 4.99 to 5.21 | 0.0613 | 0.0127 | 0.0406 | 0.0065 | 0.0002 | 0.0003 | 0.0011 |
| 5.21 to 5.43 | 0.0535 | 0.0051 | 0.0336 | 0.0139 | 0.0002 | 0.0002 | 0.0006 |
| 5.43 to 5.64 | 0.0495 | 0.0066 | 0.0302 | 0.0119 | 0.0002 | 0.0002 | 0.0004 |
| 5.64 to 5.86 | 0.0301 | 0.0033 | 0.0164 | 0.0099 | 0.0001 | 0.0001 | 0.0003 |
| 5.86 to 6.08 | 0.0007 | 0.0001 | 0.0003 | 0.0002 | 0.0000 | 0.0000 | 0.0000 |
| 6.08 to 6.29 | 0.0299 | 0.0120 | 0.0135 | 0.0007 | 0.0001 | 0.0035 | 0.0002 |
| 6.29 to 6.51 | 0.0201 | 0.0029 | 0.0113 | 0.0004 | 0.0000 | 0.0053 | 0.0001 |

#### Heat capacity and entropy

With x = hν/kT, a mode adds k·x²eˣ/(eˣ − 1)² to the heat capacity, k[x/(eˣ − 1) − ln(1 − e⁻ˣ)] to the entropy, and hν/2 + kT ln(1 − e⁻ˣ) to the free energy. These are averaged over the mesh, and given per atom. The mean square frequency is 7.48 THz², which corresponds to a Debye temperature of (h/k)·√(5⟨ν²⟩/3) = 169 K.

| T (K) | Free energy (meV) | Energy (meV) | Entropy (k) | Cv (k) | Cv (J/(g K)) |
| --- | --- | --- | --- | --- | --- |
| 0 | 14.34 | 14.34 | 0.0000 | 0.0000 | 0.0000 |
| 30 | 13.37 | 15.95 | 0.9984 | 1.4005 | 0.1139 |
| 40 | 12.31 | 17.32 | 1.4542 | 1.7663 | 0.1437 |
| 50 | 10.87 | 18.96 | 1.8785 | 2.0330 | 0.1654 |
| 75 | 5.80 | 23.83 | 2.7889 | 2.4370 | 0.1983 |
| 100 | −1.02 | 29.32 | 3.5212 | 2.6422 | 0.2149 |
| 125 | −9.28 | 35.15 | 4.1242 | 2.7559 | 0.2242 |
| 150 | −18.72 | 41.17 | 4.6331 | 2.8239 | 0.2297 |
| 200 | −40.54 | 53.51 | 5.4569 | 2.8967 | 0.2356 |
| 250 | −65.50 | 66.08 | 6.1075 | 2.9323 | 0.2385 |
| 300 | −93.01 | 78.76 | 6.6440 | 2.9522 | 0.2402 |
| 350 | −122.64 | 91.50 | 7.1001 | 2.9644 | 0.2412 |
| 400 | −154.10 | 104.30 | 7.4965 | 2.9724 | 0.2418 |
| 450 | −187.17 | 117.12 | 7.8469 | 2.9779 | 0.2423 |
| 500 | −221.67 | 129.96 | 8.1609 | 2.9819 | 0.2426 |
| 600 | −294.41 | 155.68 | 8.7051 | 2.9871 | 0.2430 |
| 700 | −371.46 | 181.43 | 9.1658 | 2.9902 | 0.2433 |
| 800 | −452.21 | 207.21 | 9.5652 | 2.9923 | 0.2434 |
| 900 | −536.18 | 233.00 | 9.9177 | 2.9937 | 0.2435 |
| 1000 | −623.03 | 258.80 | 10.2332 | 2.9947 | 0.2436 |

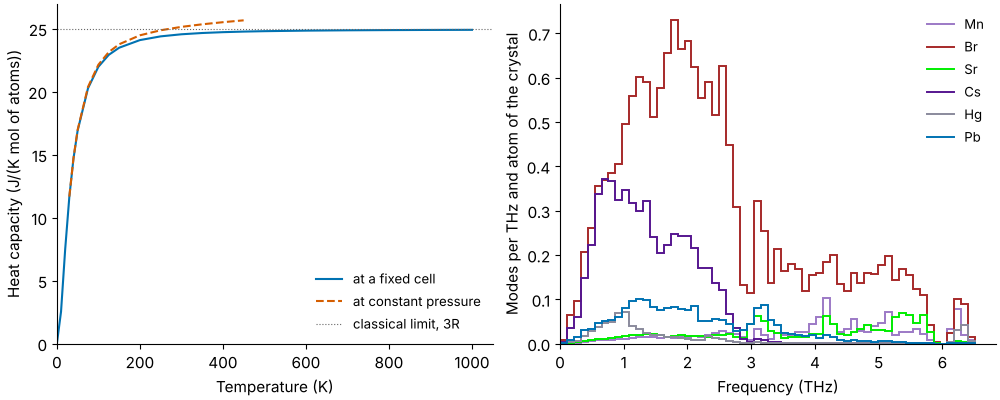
The lattice's heat capacity in S594 (left), and the density of the phonons from which it comes, divided among the elements by their shares of each mode's kinetic energy (right). The curve at constant pressure ends before the strain from warming passes 1.7% in the mean or 3% in one direction.

#### Stiffness

The cell was strained by ±0.6% in each of the six Voigt directions, with shears as engineering strains, and its atoms were relaxed each time. x, y and z are the Cartesian axes in which the conventional cell's unit vectors are a = (−1.000, −0.001, 0.000), b = (−0.464, 0.886, −0.004), c = (−0.460, 0.005, −0.888). Stresses are in GPa, and positive in tension.

| Strain | xx | yy | zz | yz | xz | xy | Energy (meV/atom) | Largest shift (Å) |
| --- | --- | --- | --- | --- | --- | --- | --- | --- |
| +xx | 0.201 | 0.112 | 0.087 | 0.001 | 0.002 | 0.004 | 0.139 | 0.052 |
| −xx | −0.201 | −0.119 | −0.092 | −0.002 | −0.003 | −0.004 | 0.138 | 0.064 |
| +yy | 0.111 | 0.195 | 0.068 | 0.000 | 0.001 | 0.000 | 0.135 | 0.038 |
| −yy | −0.119 | −0.200 | −0.074 | 0.000 | 0.000 | 0.000 | 0.137 | 0.048 |
| +zz | 0.087 | 0.074 | 0.163 | 0.003 | −0.004 | −0.001 | 0.114 | 0.045 |
| −zz | −0.092 | −0.070 | −0.176 | −0.004 | 0.003 | 0.001 | 0.122 | 0.047 |
| +yz | 0.002 | 0.000 | 0.003 | 0.032 | 0.001 | 0.001 | 0.025 | 0.021 |
| −yz | −0.002 | 0.000 | −0.003 | −0.033 | −0.001 | −0.001 | 0.025 | 0.021 |
| +xz | 0.002 | 0.001 | −0.003 | 0.000 | 0.043 | 0.003 | 0.032 | 0.009 |
| −xz | −0.002 | −0.001 | 0.003 | −0.001 | −0.043 | −0.003 | 0.032 | 0.010 |
| +xy | 0.004 | 0.000 | −0.001 | 0.001 | 0.003 | 0.042 | 0.032 | 0.021 |
| −xy | −0.004 | 0.001 | 0.001 | −0.001 | −0.003 | −0.042 | 0.032 | 0.021 |

Each column of the stiffness is the difference between two such stresses over 0.012. So C₁₁ = (0.201 − (−0.201))/0.012 = 33.5 GPa. Making the matrix symmetric and giving it the relaxed structure's symmetry changes no entry by more than 0.1 GPa.

| C (GPa) | xx | yy | zz | yz | xz | xy |
| --- | --- | --- | --- | --- | --- | --- |
| xx | 33.5 | 19.2 | 14.9 | 0.3 | 0.4 | 0.7 |
| yy | 19.2 | 32.9 | 11.9 | 0.0 | 0.1 | −0.1 |
| zz | 14.9 | 11.9 | 28.2 | 0.5 | −0.6 | −0.1 |
| yz | 0.3 | 0.0 | 0.5 | 5.4 | 0.1 | 0.2 |
| xz | 0.4 | 0.1 | −0.6 | 0.1 | 7.2 | 0.5 |
| xy | 0.7 | −0.1 | −0.1 | 0.2 | 0.5 | 7.0 |

Its least eigenvalue is 5.4 GPa, so it resists every strain. Its inverse is the compliance S, and one over the sum of S's upper left nine entries is the static bulk modulus under even pressure, 20.2 GPa.

#### Grüneisen parameters

The force constants were calculated again in each of the twelve strained cells. A mode with eigenvector e and angular frequency ω then has γᵢ = −⟨e|∂D/∂εᵢ|e⟩/(2ω²) = −∂ln ω/∂εᵢ, where D is the dynamical matrix, and its volume parameter is the mean of γ along x, y and z. The optical modes at Γ are these. Modes within 0.005 THz share their mean. No separate long-range electric term is added to the phonons, so the splitting of longitudinal from transverse optical modes is missing at Γ and rough near it.

| Mode | THz | Mostly | γ xx | γ yy | γ zz | γ volume |
| --- | --- | --- | --- | --- | --- | --- |
| 4 | 0.34 | Br 54% | −30.33 | −3.77 | −2.52 | −12.21 |
| 5 | 0.52 | Br 49% | −2.60 | −0.95 | −1.04 | −1.53 |
| 6 | 0.55 | Cs 49% | −0.91 | −0.38 | 3.82 | 0.85 |
| 7 | 0.59 | Br 57% | 1.11 | −1.72 | −3.27 | −1.29 |
| 8 | 0.63 | Br 50% | 1.80 | −5.53 | −1.54 | −1.75 |
| 9 | 0.64 | Br 45% | 4.66 | −2.77 | −1.60 | 0.10 |
| 10 | 0.66 | Cs 50% | 0.56 | −1.44 | −0.02 | −0.30 |
| 11 | 0.70 | Cs 49% | −2.04 | −1.50 | 0.53 | −1.01 |
| 12 | 0.72 | Br 46% | 2.53 | −1.85 | 0.11 | 0.26 |
| 13 | 0.78 | Br 43% | −0.20 | 0.54 | −1.60 | −0.42 |
| 14 | 0.79 | Cs 52% | 0.43 | −0.33 | −0.37 | −0.09 |
| 15 | 0.80 | Br 56% | −1.67 | 0.38 | 0.10 | −0.40 |
| 16 | 0.81 | Br 45% | 0.33 | −0.77 | −0.26 | −0.23 |
| 17 | 0.86 | Br 48% | 0.80 | 0.58 | 2.46 | 1.28 |
| 18 | 0.88 | Cs 56% | 1.86 | 1.35 | 2.44 | 1.89 |
| 19 | 0.92 | Cs 47% | 0.79 | −0.09 | −0.69 | 0.00 |
| 20 | 0.92 | Br 46% | 0.79 | −0.09 | −0.69 | 0.00 |
| 21 | 0.94 | Br 50% | 3.38 | −0.52 | 0.00 | 0.95 |
| 22 | 0.98 | Br 56% | 1.98 | 0.11 | 0.31 | 0.80 |
| 23 | 0.99 | Br 39% | 1.35 | −1.40 | 0.20 | 0.05 |
| 24 | 1.00 | Cs 52% | 0.99 | 0.32 | −0.92 | 0.13 |
| 25 | 1.02 | Br 38% | 1.24 | 0.00 | −0.03 | 0.41 |
| 26 | 1.07 | Br 52% | 2.38 | −0.50 | 0.81 | 0.90 |
| 27 | 1.08 | Br 43% | 2.32 | −1.28 | 1.44 | 0.83 |
| 28 | 1.11 | Br 57% | 0.88 | 0.66 | 1.20 | 0.92 |
| 29 | 1.15 | Br 45% | 1.62 | −0.54 | 0.97 | 0.68 |
| 30 | 1.17 | Br 42% | 0.15 | −0.07 | 0.02 | 0.03 |
| 31 | 1.19 | Br 67% | 1.06 | 0.22 | 0.74 | 0.67 |
| 32 | 1.23 | Br 54% | 1.38 | 1.27 | 1.00 | 1.22 |
| 33 | 1.25 | Br 67% | 1.73 | 0.72 | 1.26 | 1.24 |
| 34 | 1.28 | Br 44% | 0.52 | −0.48 | 0.12 | 0.05 |
| 35 | 1.30 | Br 59% | −0.48 | 0.27 | 0.81 | 0.20 |
| 36 | 1.32 | Br 49% | 1.63 | 1.04 | 0.57 | 1.08 |
| 37 | 1.35 | Br 47% | 0.72 | 0.54 | 0.02 | 0.43 |
| 38 | 1.35 | Br 56% | 0.72 | 0.54 | 0.02 | 0.43 |
| 39 | 1.39 | Br 56% | 3.32 | 1.20 | 1.33 | 1.95 |
| 40 | 1.42 | Br 59% | 1.62 | 0.91 | 3.44 | 1.99 |
| 41 | 1.45 | Br 64% | −0.77 | 1.91 | 2.98 | 1.37 |
| 42 | 1.48 | Br 57% | 2.32 | 0.73 | 1.08 | 1.38 |
| 43 | 1.51 | Br 62% | 1.60 | 1.04 | 3.17 | 1.94 |
| 44 | 1.52 | Br 60% | 1.13 | 0.85 | 1.47 | 1.15 |
| 45 | 1.54 | Br 75% | 0.55 | 0.73 | 2.25 | 1.18 |
| 46 | 1.57 | Br 68% | 1.83 | −0.09 | 1.21 | 0.98 |
| 47 | 1.58 | Br 77% | 1.64 | 2.38 | 2.00 | 2.00 |
| 48 | 1.62 | Br 61% | 2.16 | 1.04 | 1.93 | 1.71 |
| 49 | 1.64 | Br 72% | 1.37 | 1.42 | 2.54 | 1.78 |
| 50 | 1.66 | Br 57% | 1.92 | 1.43 | 1.83 | 1.73 |
| 51 | 1.70 | Br 68% | 2.16 | 1.58 | 1.29 | 1.67 |
| 52 | 1.74 | Br 69% | 1.78 | 2.24 | 2.80 | 2.27 |
| 53 | 1.75 | Br 71% | 1.89 | 1.72 | 2.18 | 1.93 |
| 54 | 1.78 | Br 66% | 2.51 | 1.50 | 3.77 | 2.59 |
| 55 | 1.81 | Br 71% | 1.64 | 2.93 | 2.03 | 2.20 |
| 56 | 1.81 | Br 70% | 1.64 | 2.93 | 2.03 | 2.20 |
| 57 | 1.82 | Br 70% | 1.75 | 1.79 | 2.01 | 1.85 |
| 58 | 1.89 | Br 73% | 1.99 | 2.31 | 2.14 | 2.15 |
| 59 | 1.91 | Br 66% | 0.18 | 3.31 | 1.22 | 1.57 |
| 60 | 1.95 | Br 69% | 1.16 | 2.62 | 1.75 | 1.85 |
| 61 | 1.97 | Br 64% | 1.72 | 1.95 | 2.49 | 2.05 |
| 62 | 2.00 | Br 65% | 1.29 | 2.39 | 3.16 | 2.28 |
| 63 | 2.00 | Br 68% | 1.29 | 2.39 | 3.16 | 2.28 |
| 64 | 2.03 | Br 75% | 2.06 | 2.36 | 2.29 | 2.23 |
| 65 | 2.04 | Br 63% | 0.33 | 2.71 | 2.05 | 1.70 |
| 66 | 2.09 | Br 60% | 2.16 | 2.34 | 1.99 | 2.16 |
| 67 | 2.16 | Br 78% | 2.27 | 2.12 | 2.54 | 2.31 |
| 68 | 2.16 | Br 67% | 2.27 | 2.12 | 2.54 | 2.31 |
| 69 | 2.20 | Br 73% | 1.62 | 1.16 | 1.83 | 1.54 |
| 70 | 2.22 | Br 62% | 2.35 | 2.41 | 2.78 | 2.51 |
| 71 | 2.24 | Br 69% | 1.56 | 1.41 | 2.99 | 1.99 |
| 72 | 2.26 | Br 65% | 1.14 | 3.02 | 1.34 | 1.84 |
| 73 | 2.29 | Br 66% | 1.77 | 1.97 | 2.02 | 1.92 |
| 74 | 2.30 | Br 65% | 2.58 | 2.00 | 2.40 | 2.33 |
| 75 | 2.33 | Br 72% | 1.16 | 2.77 | 1.81 | 1.92 |
| 76 | 2.37 | Br 66% | 2.73 | 1.98 | 2.00 | 2.24 |
| 77 | 2.39 | Br 65% | 1.88 | 1.17 | 1.80 | 1.62 |
| 78 | 2.42 | Br 70% | 1.30 | 1.31 | 1.59 | 1.40 |
| 79 | 2.44 | Br 57% | 1.62 | 1.86 | 2.29 | 1.92 |
| 80 | 2.48 | Br 74% | 2.15 | 0.37 | 3.67 | 2.06 |
| 81 | 2.50 | Br 66% | 2.35 | 0.98 | 3.27 | 2.20 |
| 82 | 2.56 | Br 72% | 2.92 | 1.62 | 1.47 | 2.00 |
| 83 | 2.58 | Br 70% | 3.26 | 2.13 | 0.67 | 2.02 |
| 84 | 2.61 | Br 72% | 2.04 | 1.51 | 1.92 | 1.82 |
| 85 | 2.64 | Br 62% | 0.95 | 0.69 | 2.78 | 1.47 |
| 86 | 2.67 | Br 77% | 1.47 | 2.06 | 1.07 | 1.53 |
| 87 | 2.72 | Br 78% | 1.61 | 1.00 | 1.37 | 1.33 |
| 88 | 2.77 | Br 54% | 0.84 | 0.18 | 3.58 | 1.53 |
| 89 | 2.82 | Br 67% | 5.88 | 1.02 | −0.02 | 2.29 |
| 90 | 2.96 | Br 53% | 0.81 | 2.12 | 0.69 | 1.21 |
| 91 | 3.12 | Br 76% | 0.88 | 1.35 | 1.05 | 1.09 |
| 92 | 3.12 | Br 90% | 0.88 | 1.35 | 1.05 | 1.09 |
| 93 | 3.15 | Br 75% | 0.91 | 1.06 | 1.26 | 1.08 |
| 94 | 3.30 | Br 46% | 3.36 | 1.36 | 0.51 | 1.74 |
| 95 | 3.35 | Br 80% | 1.40 | 2.05 | 0.29 | 1.25 |
| 96 | 3.38 | Br 40% | 3.58 | 0.81 | 0.63 | 1.67 |
| 97 | 3.60 | Br 80% | 1.57 | 2.33 | 2.46 | 2.12 |
| 98 | 3.74 | Br 77% | 1.38 | 1.89 | 2.29 | 1.85 |
| 99 | 3.80 | Br 74% | 0.88 | 1.88 | 0.48 | 1.08 |
| 100 | 3.85 | Br 57% | 0.80 | 1.15 | 2.03 | 1.33 |
| 101 | 3.88 | Br 60% | 0.72 | 1.86 | 1.01 | 1.20 |
| 102 | 4.07 | Br 48% | 0.07 | 0.84 | 1.52 | 0.81 |
| 103 | 4.21 | Mn 35% | 0.56 | 2.34 | 0.26 | 1.05 |
| 104 | 4.32 | Br 57% | −0.70 | 1.33 | −1.23 | −0.20 |
| 105 | 4.37 | Br 80% | 2.46 | 3.45 | 0.47 | 2.13 |
| 106 | 4.63 | Br 60% | 1.16 | 1.92 | 0.95 | 1.34 |
| 107 | 4.70 | Br 77% | 2.17 | 1.06 | 1.69 | 1.64 |
| 108 | 4.77 | Br 73% | 1.94 | 1.36 | 0.49 | 1.26 |
| 109 | 4.81 | Sr 57% | 4.22 | 1.48 | 0.76 | 2.15 |
| 110 | 4.82 | Br 58% | 3.35 | 1.44 | 1.03 | 1.94 |
| 111 | 4.92 | Br 73% | 1.25 | 1.64 | 0.08 | 0.99 |
| 112 | 4.98 | Br 77% | 1.55 | 1.85 | 0.83 | 1.41 |
| 113 | 5.05 | Br 78% | 0.79 | 0.94 | 0.60 | 0.78 |
| 114 | 5.19 | Mn 51% | −0.29 | −0.88 | −1.03 | −0.73 |
| 115 | 5.28 | Br 69% | 1.01 | 1.75 | 0.69 | 1.15 |
| 116 | 5.34 | Br 60% | 0.97 | 1.42 | 1.85 | 1.41 |
| 117 | 5.41 | Br 72% | 0.25 | 1.19 | −0.01 | 0.48 |
| 118 | 5.63 | Br 55% | 0.81 | 1.01 | 2.54 | 1.45 |
| 119 | 6.14 | Mn 61% | 0.33 | 4.34 | −0.01 | 1.55 |
| 120 | 6.26 | Br 62% | 0.29 | 0.12 | −1.19 | −0.26 |

Over the whole mesh, with the branches numbered by frequency at each wave vector:

| Branch | Range (THz) | Mean γ | Its standard deviation | Heat capacity at 300 K (k) | Mostly |
| --- | --- | --- | --- | --- | --- |
| 1 | 0.05 to 0.34 | −26.51 | 21.65 | 0.958 | Br 56% |
| 2 | 0.11 to 0.45 | −6.59 | 3.26 | 1.000 | Br 51% |
| 3 | 0.20 to 0.48 | −4.22 | 2.76 | 1.000 | Br 50% |
| 4 | 0.34 to 0.51 | −3.10 | 2.06 | 1.000 | Br 48% |
| 5 | 0.45 to 0.55 | −1.76 | 1.29 | 0.999 | Br 46% |
| 6 | 0.51 to 0.60 | −1.22 | 1.06 | 0.999 | Br 45% |
| 7 | 0.54 to 0.62 | −1.17 | 0.88 | 0.999 | Br 46% |
| 8 | 0.57 to 0.64 | −0.82 | 0.88 | 0.999 | Cs 44% |
| 9 | 0.60 to 0.67 | −0.57 | 0.72 | 0.999 | Br 44% |
| 10 | 0.63 to 0.70 | −0.44 | 0.64 | 0.999 | Br 44% |
| 11 | 0.67 to 0.73 | −0.09 | 0.63 | 0.999 | Cs 43% |
| 12 | 0.70 to 0.76 | 0.19 | 0.57 | 0.999 | Cs 43% |
| 13 | 0.73 to 0.79 | 0.51 | 0.59 | 0.999 | Cs 43% |
| 14 | 0.75 to 0.83 | 0.61 | 0.65 | 0.999 | Br 43% |
| 15 | 0.78 to 0.84 | 0.71 | 0.52 | 0.999 | Br 44% |
| 16 | 0.81 to 0.88 | 0.73 | 0.50 | 0.998 | Br 45% |
| 17 | 0.84 to 0.90 | 0.68 | 0.42 | 0.998 | Br 45% |
| 18 | 0.86 to 0.94 | 0.73 | 0.40 | 0.998 | Br 45% |
| 19 | 0.89 to 0.96 | 0.69 | 0.40 | 0.998 | Br 46% |
| 20 | 0.91 to 0.98 | 0.71 | 0.41 | 0.998 | Br 47% |
| 21 | 0.95 to 1.01 | 0.75 | 0.36 | 0.998 | Br 48% |
| 22 | 0.97 to 1.04 | 0.75 | 0.35 | 0.998 | Br 47% |
| 23 | 0.99 to 1.06 | 0.83 | 0.32 | 0.998 | Br 48% |
| 24 | 1.01 to 1.09 | 0.86 | 0.32 | 0.998 | Br 49% |
| 25 | 1.03 to 1.11 | 0.92 | 0.31 | 0.998 | Br 51% |
| 26 | 1.07 to 1.13 | 0.99 | 0.30 | 0.997 | Br 52% |
| 27 | 1.09 to 1.17 | 1.00 | 0.30 | 0.997 | Br 54% |
| 28 | 1.12 to 1.19 | 0.99 | 0.30 | 0.997 | Br 54% |
| 29 | 1.15 to 1.21 | 0.99 | 0.34 | 0.997 | Br 55% |
| 30 | 1.17 to 1.23 | 0.91 | 0.33 | 0.997 | Br 55% |
| 31 | 1.19 to 1.26 | 0.99 | 0.31 | 0.997 | Br 57% |
| 32 | 1.21 to 1.28 | 1.03 | 0.30 | 0.997 | Br 57% |
| 33 | 1.23 to 1.30 | 1.11 | 0.28 | 0.997 | Br 56% |
| 34 | 1.25 to 1.32 | 1.10 | 0.27 | 0.996 | Br 55% |
| 35 | 1.26 to 1.35 | 1.12 | 0.27 | 0.996 | Br 55% |
| 36 | 1.28 to 1.38 | 1.22 | 0.36 | 0.996 | Br 56% |
| 37 | 1.30 to 1.42 | 1.27 | 0.31 | 0.996 | Br 55% |
| 38 | 1.32 to 1.43 | 1.33 | 0.30 | 0.996 | Br 54% |
| 39 | 1.34 to 1.47 | 1.47 | 0.34 | 0.996 | Br 55% |
| 40 | 1.38 to 1.50 | 1.54 | 0.34 | 0.996 | Br 56% |
| 41 | 1.41 to 1.53 | 1.61 | 0.33 | 0.995 | Br 57% |
| 42 | 1.43 to 1.56 | 1.66 | 0.38 | 0.995 | Br 60% |
| 43 | 1.45 to 1.59 | 1.66 | 0.27 | 0.995 | Br 61% |
| 44 | 1.47 to 1.60 | 1.68 | 0.25 | 0.995 | Br 62% |
| 45 | 1.53 to 1.62 | 1.68 | 0.27 | 0.995 | Br 64% |
| 46 | 1.55 to 1.65 | 1.71 | 0.28 | 0.995 | Br 64% |
| 47 | 1.58 to 1.67 | 1.79 | 0.29 | 0.994 | Br 65% |
| 48 | 1.60 to 1.70 | 1.80 | 0.25 | 0.994 | Br 65% |
| 49 | 1.63 to 1.71 | 1.83 | 0.24 | 0.994 | Br 65% |
| 50 | 1.66 to 1.74 | 1.86 | 0.20 | 0.994 | Br 65% |
| 51 | 1.69 to 1.76 | 1.88 | 0.19 | 0.994 | Br 66% |
| 52 | 1.72 to 1.79 | 1.88 | 0.19 | 0.993 | Br 66% |
| 53 | 1.74 to 1.81 | 1.87 | 0.20 | 0.993 | Br 66% |
| 54 | 1.76 to 1.83 | 1.87 | 0.22 | 0.993 | Br 66% |
| 55 | 1.79 to 1.86 | 1.89 | 0.20 | 0.993 | Br 66% |
| 56 | 1.81 to 1.88 | 1.93 | 0.20 | 0.993 | Br 65% |
| 57 | 1.82 to 1.92 | 1.96 | 0.20 | 0.993 | Br 64% |
| 58 | 1.87 to 1.93 | 1.96 | 0.21 | 0.992 | Br 64% |
| 59 | 1.89 to 1.97 | 1.95 | 0.20 | 0.992 | Br 64% |
| 60 | 1.91 to 1.98 | 1.95 | 0.21 | 0.992 | Br 66% |
| 61 | 1.93 to 2.01 | 2.02 | 0.22 | 0.992 | Br 65% |
| 62 | 1.96 to 2.03 | 2.00 | 0.17 | 0.992 | Br 65% |
| 63 | 1.98 to 2.06 | 1.99 | 0.19 | 0.991 | Br 65% |
| 64 | 2.00 to 2.07 | 1.97 | 0.16 | 0.991 | Br 65% |
| 65 | 2.03 to 2.09 | 1.98 | 0.16 | 0.991 | Br 65% |
| 66 | 2.05 to 2.11 | 2.03 | 0.19 | 0.991 | Br 65% |
| 67 | 2.08 to 2.15 | 2.07 | 0.20 | 0.991 | Br 65% |
| 68 | 2.10 to 2.17 | 2.05 | 0.21 | 0.990 | Br 65% |
| 69 | 2.13 to 2.20 | 2.06 | 0.22 | 0.990 | Br 65% |
| 70 | 2.17 to 2.23 | 2.03 | 0.22 | 0.990 | Br 67% |
| 71 | 2.20 to 2.25 | 2.11 | 0.16 | 0.989 | Br 68% |
| 72 | 2.23 to 2.29 | 2.01 | 0.18 | 0.989 | Br 68% |
| 73 | 2.26 to 2.31 | 2.03 | 0.17 | 0.989 | Br 71% |
| 74 | 2.29 to 2.35 | 1.98 | 0.16 | 0.989 | Br 69% |
| 75 | 2.31 to 2.38 | 1.94 | 0.21 | 0.988 | Br 68% |
| 76 | 2.34 to 2.40 | 1.97 | 0.19 | 0.988 | Br 67% |
| 77 | 2.37 to 2.44 | 1.99 | 0.23 | 0.988 | Br 68% |
| 78 | 2.40 to 2.46 | 2.07 | 0.23 | 0.987 | Br 67% |
| 79 | 2.43 to 2.51 | 1.98 | 0.17 | 0.987 | Br 68% |
| 80 | 2.46 to 2.53 | 1.98 | 0.16 | 0.987 | Br 69% |
| 81 | 2.50 to 2.57 | 1.80 | 0.15 | 0.986 | Br 74% |
| 82 | 2.53 to 2.60 | 1.80 | 0.19 | 0.986 | Br 74% |
| 83 | 2.55 to 2.62 | 1.77 | 0.15 | 0.986 | Br 74% |
| 84 | 2.59 to 2.64 | 1.66 | 0.17 | 0.986 | Br 73% |
| 85 | 2.61 to 2.67 | 1.62 | 0.13 | 0.985 | Br 74% |
| 86 | 2.67 to 2.74 | 1.60 | 0.20 | 0.985 | Br 73% |
| 87 | 2.71 to 2.78 | 1.37 | 0.09 | 0.984 | Br 78% |
| 88 | 2.77 to 2.90 | 1.74 | 0.25 | 0.983 | Br 68% |
| 89 | 2.81 to 3.07 | 1.32 | 0.19 | 0.982 | Br 57% |
| 90 | 2.97 to 3.11 | 1.15 | 0.12 | 0.980 | Br 59% |
| 91 | 3.00 to 3.16 | 1.20 | 0.11 | 0.980 | Br 63% |
| 92 | 3.05 to 3.23 | 1.18 | 0.14 | 0.979 | Br 62% |
| 93 | 3.08 to 3.27 | 1.32 | 0.18 | 0.978 | Br 59% |
| 94 | 3.17 to 3.33 | 1.35 | 0.25 | 0.978 | Br 57% |
| 95 | 3.28 to 3.46 | 1.14 | 0.37 | 0.976 | Br 66% |
| 96 | 3.37 to 3.54 | 1.03 | 0.33 | 0.975 | Br 72% |
| 97 | 3.45 to 3.67 | 1.64 | 0.35 | 0.973 | Br 74% |
| 98 | 3.53 to 3.73 | 1.31 | 0.25 | 0.972 | Br 74% |
| 99 | 3.70 to 3.88 | 1.34 | 0.27 | 0.970 | Br 70% |
| 100 | 3.83 to 4.05 | 1.14 | 0.34 | 0.968 | Br 65% |
| 101 | 3.87 to 4.14 | 1.20 | 0.54 | 0.966 | Br 64% |
| 102 | 3.99 to 4.21 | 1.30 | 0.34 | 0.965 | Br 58% |
| 103 | 4.12 to 4.32 | 1.35 | 0.30 | 0.963 | Br 48% |
| 104 | 4.17 to 4.36 | 1.17 | 0.29 | 0.962 | Br 61% |
| 105 | 4.24 to 4.50 | 1.39 | 0.27 | 0.961 | Br 68% |
| 106 | 4.31 to 4.60 | 1.40 | 0.24 | 0.959 | Br 68% |
| 107 | 4.47 to 4.69 | 1.00 | 0.49 | 0.956 | Br 64% |
| 108 | 4.59 to 4.82 | 1.38 | 0.39 | 0.954 | Br 63% |
| 109 | 4.72 to 4.87 | 1.35 | 0.36 | 0.952 | Br 71% |
| 110 | 4.85 to 4.99 | 0.96 | 0.38 | 0.950 | Br 67% |
| 111 | 4.93 to 5.10 | 1.00 | 0.27 | 0.948 | Br 68% |
| 112 | 4.98 to 5.20 | 0.77 | 0.33 | 0.946 | Br 67% |
| 113 | 5.03 to 5.31 | 1.21 | 0.44 | 0.944 | Br 62% |
| 114 | 5.17 to 5.40 | 1.03 | 0.61 | 0.942 | Br 61% |
| 115 | 5.27 to 5.55 | 1.40 | 0.23 | 0.940 | Br 62% |
| 116 | 5.35 to 5.61 | 0.86 | 0.32 | 0.938 | Br 65% |
| 117 | 5.42 to 5.73 | 0.80 | 0.31 | 0.936 | Br 58% |
| 118 | 5.62 to 5.89 | 1.24 | 0.17 | 0.933 | Br 54% |
| 119 | 6.14 to 6.27 | 1.16 | 0.24 | 0.922 | Mn 47% |
| 120 | 6.26 to 6.51 | 0.13 | 0.23 | 0.919 | Br 57% |

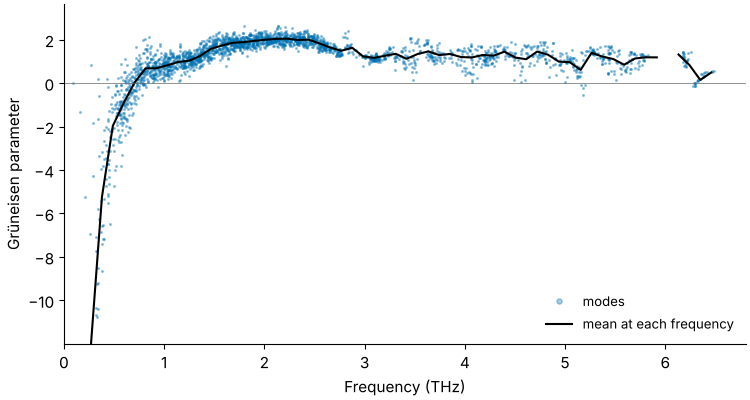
The volume Grüneisen parameters of 2,500 modes of S594 picked at random from the mesh, of which 24 lie outside the plot. A positive one softens as the crystal swells. Modes with a negative one hold 9.3% of the heat capacity at 300 K.

#### Expansion to first order

Warming at a fixed cell builds up a thermal pressure, positive in compression, whose slope with temperature is Σ c·γᵢ/V over the modes, where c is a mode's heat capacity. Letting the cell yield turns that into α = S·Σ c·γ/V. At 300 K, Cv = 2.9522 k per atom and V = 36.724 Å³ per atom, so Cv/V = 1.1099 MPa/K.

| Direction | γ, weighted by heat capacity | Thermal pressure's slope (MPa/K) | α (10⁻⁶/K) |
| --- | --- | --- | --- |
| xx | 0.791 | 0.878 | 2.72 |
| yy | 0.831 | 0.923 | 14.86 |
| zz | 1.047 | 1.162 | 32.05 |
| yz | 0.400 | 0.443 | 78.23 |
| xz | −0.022 | −0.024 | −2.72 |
| xy | 0.057 | 0.063 | 6.91 |

The first three add up to a volume coefficient of 49.6×10⁻⁶/K, and the shears are engineering strains. The tensor's principal values are −17.2, 3.3, 63.5×10⁻⁶/K. Zero-point motion alone swells the static cell by 0.40% in volume. The heat capacity at constant pressure adds T·V·α·C·α, which is 0.0707 k per atom at 300 K.

| T (K) | γ = αBV/Cv | α along a (10⁻⁶/K) | along b | along c | α volume | Volume over the static one (%) | Cp (J/(K mol of atoms)) |
| --- | --- | --- | --- | --- | --- | --- | --- |
| 30 | 0.352 | −8.37 | −3.56 | 9.85 | 9.19 | 0.380 | 11.667 |
| 40 | 0.590 | −5.54 | −1.28 | 14.58 | 19.43 | 0.395 | 14.723 |
| 50 | 0.705 | −3.54 | 0.69 | 17.54 | 26.73 | 0.418 | 16.959 |
| 75 | 0.820 | −0.65 | 4.12 | 21.15 | 37.25 | 0.500 | 20.372 |
| 100 | 0.859 | 0.75 | 6.04 | 22.60 | 42.32 | 0.600 | 22.133 |
| 125 | 0.877 | 1.49 | 7.14 | 23.30 | 45.05 | 0.710 | 23.133 |
| 150 | 0.886 | 1.93 | 7.81 | 23.69 | 46.65 | 0.824 | 23.753 |
| 200 | 0.896 | 2.39 | 8.54 | 24.08 | 48.35 | 1.062 | 24.465 |
| 250 | 0.900 | 2.61 | 8.91 | 24.26 | 49.18 | 1.306 | 24.865 |
| 300 | 0.902 | 2.73 | 9.11 | 24.36 | 49.63 | 1.554 | 25.134 |
| 350 | 0.903 | 2.81 | 9.23 | 24.42 | 49.91 | 1.802 | 25.337 |
| 400 | 0.904 | 2.86 | 9.32 | 24.46 | 50.10 | 2.053 | 25.506 |
| 450 | 0.905 | 2.89 | 9.37 | 24.49 | 50.22 | 2.303 | 25.653 |

Under 30 K the mesh is too coarse for the few modes that count. By 500 K the strain from warming has passed 1.7% in the mean or 3% in one direction, and a theory of first order gives no value.

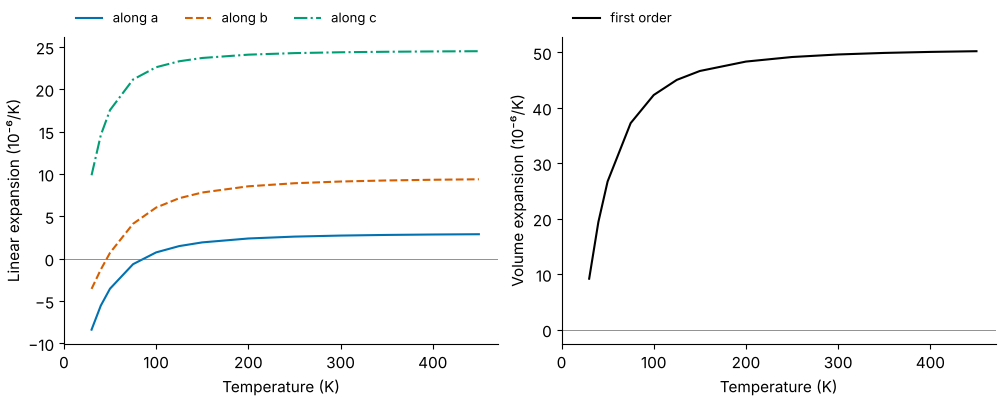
The coefficients of thermal expansion of S594, along the conventional cell's axes to first order (left) and of its volume (right). The first-order curves end before the strain from warming passes 1.7% in the mean or 3% in one direction.

#### The quasi-harmonic approximation over volume

At each of these volumes the cell's shape and the atoms were relaxed in the static potential, and the phonons were calculated again. Energies are in meV per atom, the static one being measured from the static minimum.

| Change (%) | Volume (Å³/atom) | Static energy | Static pressure (GPa) | Lowest mode (THz) | Mean (THz) | Phonons' free energy at 0 K | 300 K | 600 K | 900 K | In the fit |
| --- | --- | --- | --- | --- | --- | --- | --- | --- | --- | --- |
| −3.5 | 35.439 | 2.85 | 0.741 | 0.42i | 2.416 | 15.00 | −88.04 | −283.80 | −519.60 | no |
| −2.0 | 35.989 | 0.97 | 0.429 | 0.24i | 2.369 | 14.70 | −89.95 | −287.67 | −525.49 | no |
| −1.0 | 36.357 | 0.24 | 0.209 | 0.13i | 2.341 | 14.52 | −91.71 | −291.65 | −531.87 | no |
| 0.0 | 36.724 | 0.00 | 0.000 | 0.07 | 2.312 | 14.34 | −93.02 | −294.44 | −536.23 | no |
| 1.0 | 37.091 | 0.23 | −0.196 | 0.09 | 2.282 | 14.16 | −93.93 | −296.28 | −539.00 | no |
| 2.0 | 37.458 | 0.89 | −0.377 | 0.09 | 2.250 | 13.96 | −95.22 | −298.84 | −542.84 | no |
| 3.5 | 38.009 | 2.61 | −0.622 | 0.08 | 2.210 | 13.71 | −96.42 | −301.20 | −546.37 | no |
| 5.0 | 38.560 | 5.12 | −0.833 | 0.07 | 2.172 | 13.48 | −97.93 | −304.19 | −550.85 | no |
| 7.0 | 39.295 | 9.38 | −1.047 | 0.05 | 2.134 | 13.24 | −99.88 | −308.05 | −556.61 | no |
| 9.5 | 40.213 | 16.08 | −1.289 | 0.20i | 2.081 | 12.91 | −102.18 | −312.49 | −563.16 | no |

Modes that are imaginary or under 0.1 THz are left out of the sums, and take their entropy with them. So the fit uses the longest run of volumes round the static one in which a real lowest mode keeps a third of its frequency, the share that is left out changes by under 0.05%, the cell relaxed, and the results lie on smooth curves.

Fewer than five volumes remain, or the least free energy lies outside them even at 0 K, so this route gives no value.

#### Error bars

The first-order calculation was repeated with a supercell of 600 atoms, a mesh of 6×6×6 and strains of ±1.0%. Its lowest mode is 0.10i THz. At 300 K the two runs give the following.

| Run | α along a (10⁻⁶/K) | along b | along c | α volume | γ = αBV/Cv | Static B (GPa) | Cp (J/(K mol of atoms)) | Entropy (J/(K mol of atoms)) |
| --- | --- | --- | --- | --- | --- | --- | --- | --- |
| Main | 2.73 | 9.11 | 24.36 | 49.63 | 0.90 | 20.17 | 25.13 | 55.24 |
| Repeated | 32.73 | 16.34 | 11.29 | 58.26 | 1.05 | 20.01 | 25.22 | 55.22 |

| Value | Source | Arithmetic | Change |
| --- | --- | --- | --- |
| Volume expansion, first order (10⁻⁶/K) | supercell, mesh and strain | 58.26 − 49.63 | 8.63 |
| Grüneisen parameter, αBV/Cv | supercell, mesh and strain | 1.05 − 0.90 | 0.15 |
| Cp (J/(K mol of atoms)) | supercell, mesh and strain | 25.22 − 25.13 | 0.09 |
| Cp (J/(K mol of atoms)) | the expansion's bar | 2 × 8.63/84.08 × 0.59, which is Cp − Cv; 84.08 is the sum of the principal expansions without their signs | 0.12 |
| Vibrational entropy (J/(K mol of atoms)) | supercell, mesh and strain | 55.22 − 55.24 | −0.02 |
| Static bulk modulus (GPa) | supercell, mesh and strain | 20.01 − 20.17 | −0.16 |

A value's bar is the root of the sum of the squares of its changes, and at least one in the last place that is printed.

### The polymorph's values

| At 300 K | Value | Error bar | The bar covers |
| --- | --- | --- | --- |
| Volume expansion, first order (10⁻⁶/K) | 49.6 | ±8.6 | supercell, mesh and strain |
| Grüneisen parameter, αBV/Cv | 0.90 | ±0.15 | supercell, mesh and strain |
| Cp (J/(K mol of atoms)) | 25.13 | ±0.15 | supercell, mesh and strain; the expansion's bar |
| Vibrational entropy (J/(K mol of atoms)) | 55.24 | ±0.02 | supercell, mesh and strain |
| Static bulk modulus (GPa) | 20.2 | ±0.2 | supercell, mesh and strain |
| Cp (J/(g K)) | 0.246 | ±0.001 | supercell, mesh and strain; the expansion's bar |
| Debye temperature of the hot limit, from the mean square frequency (K) | 169 | not calculated | nothing |

The linear expansion of S594 at 300 K, to first order and in 10⁻⁶/K, is:

| Run | Along a | Along b | Along c | Least principal value | Middle | Greatest |
| --- | --- | --- | --- | --- | --- | --- |
| Main | 2.7 | 9.1 | 24.4 | −17.2 | 3.3 | 63.5 |
| Repeated with other settings | 32.7 | 16.3 | 11.3 | −16.2 | 28.6 | 45.8 |

As a test, six supercells were drawn from the harmonic phonons' own distribution of displacements, with zero-point motion. This is the rms force that the harmonic constants miss in them, as a share of the whole, at the first of 100, 300 and 600 K where it passes 40%. The test's supercell is smaller than the phonons', and has harmonic constants of its own. A large share need not shift an element's mean frequency much.

| T (K) | All atoms of S594 | Mn | Br | Sr | Cs | Hg | Pb |
| --- | --- | --- | --- | --- | --- | --- | --- |
| 300 | 58% | 50% | 57% | 35% | 73% | 53% | 38% |

No bar covers anharmonicity beyond the quasi-harmonic level or the functional's error. For S594 the route over volume gave too little to compare with, so the expansion's bar lacks the two theories' difference, which may be its largest part. The potential has no spins, so magnetic order, its heat capacity and its coupling to the lattice are left out. In S594 58% of the rms force at 300 K isn't harmonic, so its values at that temperature and above are rough. No separate long-range electric term is added to the phonons, so the splitting of longitudinal from transverse optical modes is missing at Γ and rough near it. Values above room temperature assume that the phase survives.

## Powder patterns and thermal motion of polymorph S594

DFT here is VASP in r²SCAN+rVV10.

The phonons here are calculated in the learned interatomic potential that was used for the structure search.

A powder pattern is how a laboratory would recognise the phase. The lines' places follow from the cell by Bragg's law, λ = 2d sin θ, and their strengths from the structure factor F = Σ f·exp(−2π² g·U·g)·exp(2πi g·r), summed over the atoms. Here g is the reciprocal vector of length 1/d, r an atom's place, U its tensor of mean square displacements, and f its scattering strength. For X-rays f starts at the atomic number and falls with sin θ/λ, and for neutrons it's a fixed length, which doesn't grow with the atomic number. Both come from standard tables for neutral, natural atoms. The wavelength is set to λ = 1.5406 Å (copper Kα₁) throughout.

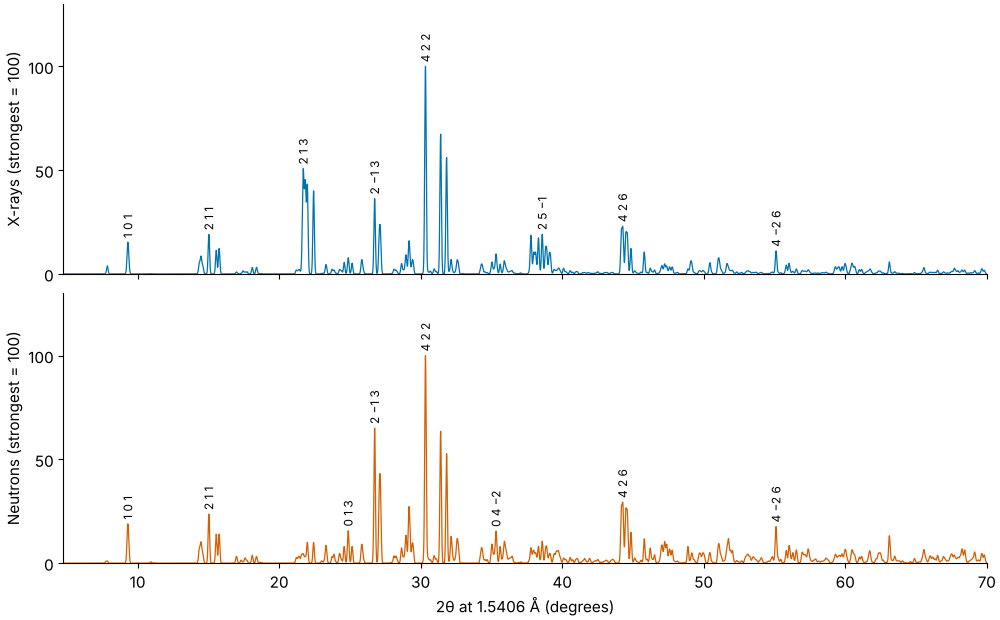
The calculated powder pattern of S594, for X-rays (top) and neutrons (bottom). Lines are given a full width of 0.12°, and some strong peaks are labelled, in the conventional cell of S594, by the reflection that adds the most at their top.

### Polymorph S594

DFT's static cell, in P1, has a = 11.764, b = 12.636 and c = 12.709 Å, with α = 77.4°, β = 62.5° and γ = 62.3°. The thermal strain comes from the learned potential's phonons in twelve strained cells. To first order it is the elastic compliance times Σ E·γ/V, where E is a mode's energy with its zero-point part, γ its Grüneisen tensor and V the volume. At 300 K that gives 0.10%, 0.30% and 0.74% along a, b and c. The cell then has a = 11.775, b = 12.675 and c = 12.805 Å, with α = 78.7°, β = 62.8° and γ = 62.5°, which is 1.5% larger in volume. The fractional coordinates are left as DFT's.

#### Thermal motion

An atom of mass m has U = Σ E·e·e*/(m·ω²), averaged over the mesh's wave vectors and summed over the branches, where E is a mode's energy with its zero-point part and e the atom's part of its eigenvector. These come from the learned potential's harmonic phonons, on a mesh of 8×8×6. A finite mesh misses a little of the longest waves' motion. At 300 K the distinct sites have the following, in Å², with B = 8π²U for the mean.

| Element and Wyckoff letter | x | y | z | Least U | Middle | Greatest | Mean U | B |
| --- | --- | --- | --- | --- | --- | --- | --- | --- |
| Mn a | 0.9993 | 0.2530 | 0.7393 | 0.0233 | 0.0279 | 0.0299 | 0.0270 | 2.13 |
| Mn a | 0.2469 | 0.2553 | 0.2514 | 0.0207 | 0.0268 | 0.0329 | 0.0268 | 2.12 |
| Br a | 0.4080 | 0.4771 | 0.7144 | 0.0219 | 0.0466 | 0.0611 | 0.0432 | 3.41 |
| Br a | 0.3399 | 0.7994 | 0.5034 | 0.0207 | 0.0861 | 0.2445 | 0.1171 | 9.24 |
| Br a | 0.5082 | 0.7450 | 0.7378 | 0.0199 | 0.0803 | 0.1482 | 0.0828 | 6.54 |
| Br a | 0.5904 | 0.5027 | 0.3043 | 0.0186 | 0.0644 | 0.1417 | 0.0749 | 5.92 |
| Br a | 0.6528 | 0.6884 | 0.9964 | 0.0195 | 0.0995 | 0.1466 | 0.0885 | 6.99 |
| Br a | 0.7540 | 0.7307 | 0.2639 | 0.0173 | 0.0844 | 0.1415 | 0.0810 | 6.40 |
| Br a | 0.5829 | 0.0205 | 0.8044 | 0.0188 | 0.0474 | 0.0632 | 0.0431 | 3.41 |
| Br a | 0.6437 | 0.2019 | 0.5038 | 0.0227 | 0.0477 | 0.0773 | 0.0492 | 3.89 |
| Br a | 0.7750 | 0.2498 | 0.7420 | 0.0320 | 0.0430 | 0.0576 | 0.0442 | 3.49 |
| Br a | 0.9052 | 0.9947 | 0.1731 | 0.0197 | 0.0691 | 0.1047 | 0.0645 | 5.09 |
| Br a | 0.8681 | 0.2911 | 0.9777 | 0.0226 | 0.0429 | 0.0483 | 0.0379 | 3.00 |
| Br a | 0.0116 | 0.2517 | 0.2543 | 0.0233 | 0.0499 | 0.0704 | 0.0479 | 3.78 |
| Br a | 0.9128 | 0.4869 | 0.6970 | 0.0201 | 0.0508 | 0.0671 | 0.0460 | 3.63 |
| Br a | 0.8405 | 0.8349 | 0.4978 | 0.0216 | 0.0608 | 0.1013 | 0.0612 | 4.83 |
| Br a | 0.9826 | 0.7664 | 0.7676 | 0.0185 | 0.1096 | 0.2267 | 0.1183 | 9.34 |
| Br a | 0.1123 | 0.4794 | 0.3075 | 0.0178 | 0.0486 | 0.0611 | 0.0425 | 3.36 |
| Br a | 0.1676 | 0.6702 | 0.0034 | 0.0216 | 0.0610 | 0.1096 | 0.0641 | 5.06 |
| Br a | 0.2442 | 0.7696 | 0.2453 | 0.0157 | 0.1238 | 0.2088 | 0.1161 | 9.17 |
| Br a | 0.1022 | 0.0159 | 0.7912 | 0.0234 | 0.0555 | 0.0762 | 0.0517 | 4.08 |
| Br a | 0.1488 | 0.2136 | 0.5020 | 0.0274 | 0.0371 | 0.0473 | 0.0373 | 2.94 |
| Br a | 0.2349 | 0.2485 | 0.7498 | 0.0197 | 0.0486 | 0.1127 | 0.0603 | 4.76 |
| Br a | 0.3860 | 0.0268 | 0.2171 | 0.0188 | 0.0571 | 0.0779 | 0.0512 | 4.05 |
| Br a | 0.3442 | 0.2927 | 0.0166 | 0.0276 | 0.0389 | 0.0556 | 0.0407 | 3.21 |
| Br a | 0.4905 | 0.2540 | 0.2482 | 0.0212 | 0.0431 | 0.0735 | 0.0459 | 3.63 |
| Sr a | 0.7538 | 0.7498 | 0.7431 | 0.0219 | 0.0233 | 0.0302 | 0.0251 | 1.98 |
| Sr a | 0.0042 | 0.7417 | 0.2540 | 0.0191 | 0.0201 | 0.0254 | 0.0215 | 1.70 |
| Cs a | 0.2352 | 0.0271 | 0.0066 | 0.0380 | 0.0538 | 0.1008 | 0.0642 | 5.07 |
| Cs a | 0.4884 | 0.0043 | 0.4970 | 0.0443 | 0.0670 | 0.1739 | 0.0951 | 7.51 |
| Cs a | 0.5170 | 0.4847 | 0.9863 | 0.0418 | 0.0555 | 0.1169 | 0.0714 | 5.64 |
| Cs a | 0.7592 | 0.4761 | 0.5009 | 0.0336 | 0.0647 | 0.0840 | 0.0608 | 4.80 |
| Cs a | 0.7301 | 0.0384 | 0.9914 | 0.0367 | 0.0562 | 0.1012 | 0.0647 | 5.11 |
| Cs a | 0.0028 | 0.0161 | 0.5032 | 0.0381 | 0.0554 | 0.1283 | 0.0739 | 5.84 |
| Cs a | 0.0034 | 0.4916 | 0.9975 | 0.0475 | 0.0619 | 0.1324 | 0.0806 | 6.36 |
| Cs a | 0.2691 | 0.4671 | 0.5040 | 0.0392 | 0.0559 | 0.1195 | 0.0715 | 5.65 |
| Hg a | 0.4774 | 0.2493 | 0.7553 | 0.0210 | 0.0437 | 0.0638 | 0.0428 | 3.38 |
| Pb a | 0.2414 | 0.7577 | 0.7584 | 0.0221 | 0.0256 | 0.0329 | 0.0268 | 2.12 |
| Pb a | 0.4984 | 0.7578 | 0.2476 | 0.0192 | 0.0239 | 0.0248 | 0.0226 | 1.79 |
| Pb a | 0.7529 | 0.2464 | 0.2447 | 0.0214 | 0.0302 | 0.0421 | 0.0312 | 2.47 |

| T (K) | Mean U of Mn | Mean U of Br | Mean U of Sr | Mean U of Cs | Mean U of Hg | Mean U of Pb |
| --- | --- | --- | --- | --- | --- | --- |
| 0 | 0.0031 | 0.0041 | 0.0022 | 0.0038 | 0.0024 | 0.0017 |
| 100 | 0.0096 | 0.0214 | 0.0082 | 0.0245 | 0.0145 | 0.0091 |
| 200 | 0.0181 | 0.0421 | 0.0157 | 0.0486 | 0.0286 | 0.0180 |
| 300 | 0.0269 | 0.0629 | 0.0233 | 0.0728 | 0.0428 | 0.0269 |
| 400 | 0.0357 | 0.0838 | 0.0310 | 0.0970 | 0.0571 | 0.0358 |
| 600 | 0.0535 | 0.1256 | 0.0464 | 0.1454 | 0.0856 | 0.0537 |
| 900 | 0.0801 | 0.1883 | 0.0696 | 0.2180 | 0.1284 | 0.0805 |

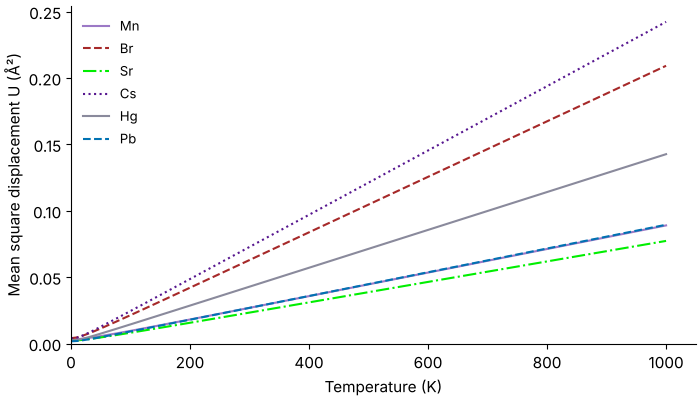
The harmonic mean square displacement along one direction in S594, averaged over directions and over each element's atoms. What remains at 0 K is zero-point motion.

#### The strongest X-ray line, worked through

For 4 2 2, d = 2.9438 Å, so 2θ = 30.34° and sin θ/λ = 0.1698 per Å. Each element's sum is over its atoms in the calculated cell of 40, and holds their phases and thermal factors.

| Element | f (electrons) | Sum, real part | Imaginary part |
| --- | --- | --- | --- |
| Mn | 20.05 | 1.863 | −0.101 |
| Br | 29.14 | 20.665 | 0.523 |
| Sr | 31.29 | 1.906 | 0.054 |
| Cs | 45.94 | 6.927 | 0.041 |
| Hg | 70.56 | 0.790 | −0.442 |
| Pb | 71.98 | 2.851 | −0.022 |

Adding f times each sum gives |F| = 1278.5 electrons. The line's strength is |F|² times the number of equivalent reflections, 2, times the Lorentz and polarisation factor (1 + cos²2θ)/(sin²θ·cos θ) = 26.4. Neutrons have the same form without the factor 1 + cos²2θ.

#### Lines

From 2θ = 3.1° to 70°, 279 distinct reflections reach 1% of the strongest for X-rays or for neutrons. These are the 150 strongest. Reflections that overlap are listed apart.

| h k l | d (Å) | 2θ (°) | Equivalents | X-ray F (electrons) | X-ray strength (strongest = 100) | Neutron F (fm) | Neutron strength (strongest = 100) |
| --- | --- | --- | --- | --- | --- | --- | --- |
| 0 1 0 | 11.2362 | 7.86 | 2 | 63.5 | 4.0 | 5.7 | 0.9 |
| 1 0 1 | 9.5153 | 9.29 | 2 | 89.2 | 5.6 | 18.5 | 7.1 |
| 1 1 0 | 9.5152 | 9.29 | 2 | 74.9 | 3.9 | 15.6 | 5.0 |
| 1 0 0 | 9.4646 | 9.34 | 2 | 86.4 | 5.2 | 17.2 | 6.1 |
| 1 1 1 | 9.4351 | 9.37 | 2 | 79.9 | 4.4 | 17.0 | 5.9 |
| 1 1 −1 | 6.1670 | 14.35 | 2 | 102.3 | 3.0 | 21.2 | 3.9 |
| 1 0 2 | 6.1589 | 14.37 | 2 | 83.0 | 2.0 | 18.1 | 2.9 |
| 1 −1 1 | 6.1202 | 14.46 | 2 | 71.1 | 1.4 | 17.4 | 2.6 |
| 1 2 0 | 6.1121 | 14.48 | 2 | 108.9 | 3.4 | 20.1 | 3.5 |
| 1 2 1 | 6.0564 | 14.61 | 2 | 98.9 | 2.7 | 17.9 | 2.7 |
| 2 1 1 | 5.8877 | 15.04 | 2 | 270.9 | 19.4 | 55.3 | 24.3 |
| 0 0 2 | 5.6912 | 15.56 | 2 | 216.9 | 11.6 | 43.9 | 14.3 |
| 0 2 0 | 5.6181 | 15.76 | 2 | 228.3 | 12.5 | 44.6 | 14.4 |
| 0 1 2 | 5.0374 | 17.59 | 2 | 69.7 | 0.9 | 21.1 | 2.6 |
| 1 3 1 | 4.1123 | 21.59 | 2 | 108.8 | 1.5 | 26.1 | 2.7 |
| 2 1 −1 | 4.0968 | 21.68 | 2 | 472.7 | 27.8 | 24.6 | 2.4 |
| 2 1 3 | 4.0872 | 21.73 | 2 | 481.9 | 28.7 | 25.7 | 2.6 |
| 2 −1 1 | 4.0693 | 21.82 | 2 | 451.5 | 25.0 | 21.0 | 1.7 |
| 2 3 1 | 4.0599 | 21.87 | 2 | 449.7 | 24.7 | 21.2 | 1.7 |
| 0 2 −2 | 4.0380 | 21.99 | 2 | 591.1 | 42.1 | 51.8 | 10.2 |
| 0 2 2 | 3.9596 | 22.44 | 2 | 593.0 | 40.7 | 53.0 | 10.2 |
| 3 1 2 | 3.8141 | 23.30 | 2 | 124.8 | 1.7 | 25.9 | 2.3 |
| 3 2 1 | 3.8141 | 23.30 | 2 | 96.2 | 1.0 | 26.7 | 2.4 |
| 3 2 2 | 3.8070 | 23.35 | 2 | 100.8 | 1.1 | 26.7 | 2.4 |
| 0 3 0 | 3.7454 | 23.74 | 2 | 148.9 | 2.3 | 31.1 | 3.1 |
| 1 2 −2 | 3.7245 | 23.87 | 2 | 98.0 | 1.0 | 28.2 | 2.6 |
| 1 2 3 | 3.6621 | 24.28 | 2 | 124.7 | 1.5 | 32.7 | 3.3 |
| 0 1 −3 | 3.6163 | 24.60 | 2 | 243.9 | 5.7 | 52.0 | 8.2 |
| 0 3 −1 | 3.5787 | 24.86 | 2 | 195.8 | 3.6 | 50.7 | 7.7 |
| 0 1 3 | 3.5736 | 24.90 | 2 | 229.5 | 4.9 | 56.4 | 9.5 |
| 0 3 1 | 3.5372 | 25.16 | 2 | 240.6 | 5.3 | 53.3 | 8.3 |
| 3 1 3 | 3.4477 | 25.82 | 2 | 162.9 | 2.3 | 32.3 | 2.9 |
| 3 0 2 | 3.4437 | 25.85 | 2 | 155.1 | 2.1 | 33.7 | 3.1 |
| 2 −1 3 | 3.3301 | 26.75 | 2 | 484.7 | 18.8 | 114.3 | 33.9 |
| 2 3 −1 | 3.3301 | 26.75 | 2 | 476.3 | 18.1 | 112.8 | 33.0 |
| −2 1 1 | 3.2906 | 27.08 | 2 | 466.1 | 16.9 | 110.8 | 31.1 |
| 2 3 3 | 3.2807 | 27.16 | 2 | 469.4 | 17.1 | 111.2 | 31.1 |
| 3 3 0 | 3.1717 | 28.11 | 2 | 137.0 | 1.4 | 31.5 | 2.3 |
| 1 1 −3 | 3.1144 | 28.64 | 2 | 143.8 | 1.4 | 32.7 | 2.4 |
| 1 0 4 | 3.1112 | 28.67 | 2 | 184.9 | 2.4 | 34.9 | 2.8 |
| 2 2 −2 | 3.0835 | 28.93 | 2 | 259.5 | 4.6 | 54.1 | 6.5 |
| 2 0 4 | 3.0794 | 28.97 | 2 | 251.1 | 4.3 | 52.9 | 6.2 |
| 2 −2 2 | 3.0601 | 29.16 | 2 | 253.3 | 4.3 | 57.8 | 7.4 |
| 2 0 −2 | 3.0589 | 29.17 | 2 | 252.5 | 4.2 | 59.1 | 7.7 |
| 2 4 0 | 3.0561 | 29.20 | 2 | 238.8 | 3.8 | 55.7 | 6.8 |
| 2 2 4 | 3.0509 | 29.25 | 2 | 240.0 | 3.8 | 57.2 | 7.1 |
| 2 −2 0 | 3.0360 | 29.40 | 2 | 277.5 | 5.0 | 57.3 | 7.1 |
| 2 4 2 | 3.0282 | 29.47 | 2 | 259.6 | 4.4 | 54.2 | 6.3 |
| 4 2 2 | 2.9438 | 30.34 | 2 | 1278.5 | 100.0 | 221.3 | 100.0 |
| 0 0 4 | 2.8456 | 31.41 | 2 | 1085.3 | 66.9 | 181.4 | 63.0 |
| 0 4 0 | 2.8091 | 31.83 | 2 | 1016.7 | 57.0 | 170.5 | 54.3 |
| 2 −2 3 | 2.7832 | 32.13 | 2 | 249.6 | 3.4 | 58.0 | 6.2 |
| 2 4 −1 | 2.7817 | 32.15 | 2 | 252.2 | 3.4 | 58.4 | 6.2 |
| −2 2 1 | 2.7472 | 32.57 | 2 | 248.3 | 3.2 | 56.9 | 5.8 |
| 3 3 4 | 2.7468 | 32.57 | 2 | 155.0 | 1.3 | 39.8 | 2.8 |
| 2 4 3 | 2.7400 | 32.66 | 2 | 255.8 | 3.4 | 57.9 | 6.0 |
| 4 2 0 | 2.6173 | 34.23 | 2 | 209.8 | 2.1 | 44.9 | 3.3 |
| 4 2 4 | 2.6123 | 34.30 | 2 | 205.9 | 2.0 | 45.1 | 3.3 |
| 4 0 2 | 2.6101 | 34.33 | 2 | 208.5 | 2.0 | 43.2 | 3.0 |
| 4 4 2 | 2.6051 | 34.40 | 2 | 199.2 | 1.9 | 41.7 | 2.8 |
| 0 2 −4 | 2.5589 | 35.04 | 2 | 317.8 | 4.5 | 68.9 | 7.4 |
| 0 4 −2 | 2.5388 | 35.33 | 2 | 403.5 | 7.2 | 86.1 | 11.4 |
| 0 2 4 | 2.5187 | 35.62 | 2 | 334.8 | 4.8 | 73.7 | 8.2 |
| 0 4 2 | 2.4996 | 35.90 | 2 | 360.9 | 5.5 | 76.1 | 8.7 |
| 4 0 4 | 2.3788 | 37.79 | 2 | 499.0 | 9.4 | 51.7 | 3.6 |
| 4 4 0 | 2.3788 | 37.79 | 2 | 494.7 | 9.3 | 51.8 | 3.7 |
| 3 5 0 | 2.3709 | 37.92 | 2 | 176.2 | 1.2 | 40.6 | 2.2 |
| 4 0 0 | 2.3662 | 38.00 | 2 | 489.8 | 9.0 | 51.5 | 3.6 |
| 4 4 4 | 2.3588 | 38.12 | 2 | 506.0 | 9.5 | 53.9 | 3.9 |
| 2 3 −3 | 2.3477 | 38.31 | 2 | 488.5 | 8.8 | 52.9 | 3.7 |
| 2 −1 5 | 2.3459 | 38.34 | 2 | 499.5 | 9.2 | 54.2 | 3.9 |
| 2 −3 3 | 2.3322 | 38.57 | 2 | 515.5 | 9.6 | 61.6 | 5.0 |
| 2 5 −1 | 2.3304 | 38.60 | 2 | 511.8 | 9.5 | 61.5 | 5.0 |
| −2 1 3 | 2.3183 | 38.81 | 2 | 509.7 | 9.3 | 59.2 | 4.5 |
| 2 3 5 | 2.3131 | 38.90 | 2 | 519.7 | 9.6 | 60.6 | 4.7 |
| −2 3 1 | 2.3034 | 39.08 | 2 | 469.5 | 7.8 | 52.2 | 3.5 |
| 2 5 3 | 2.2982 | 39.17 | 2 | 478.7 | 8.0 | 53.8 | 3.7 |
| 4 3 −1 | 2.2847 | 39.41 | 2 | 190.3 | 1.3 | 46.5 | 2.7 |
| 4 1 5 | 2.2814 | 39.47 | 2 | 196.2 | 1.3 | 45.6 | 2.6 |
| 4 1 −1 | 2.2755 | 39.57 | 2 | 147.7 | 0.7 | 43.9 | 2.4 |
| 4 3 5 | 2.2689 | 39.69 | 2 | 161.8 | 0.9 | 45.8 | 2.6 |
| 4 −1 1 | 2.2660 | 39.75 | 2 | 191.8 | 1.2 | 47.8 | 2.8 |
| 4 5 3 | 2.2595 | 39.87 | 2 | 189.4 | 1.2 | 45.5 | 2.6 |
| 0 5 0 | 2.2472 | 40.09 | 2 | 280.0 | 2.6 | 42.6 | 2.2 |
| 4 2 −2 | 2.0484 | 44.18 | 2 | 848.4 | 19.3 | 155.1 | 24.8 |
| 4 2 6 | 2.0436 | 44.29 | 2 | 880.0 | 20.6 | 161.3 | 26.7 |
| 4 −2 2 | 2.0347 | 44.49 | 2 | 819.5 | 17.7 | 150.9 | 23.2 |
| 4 6 2 | 2.0299 | 44.60 | 2 | 819.4 | 17.6 | 151.0 | 23.1 |
| 0 4 −4 | 2.0190 | 44.86 | 2 | 686.4 | 12.2 | 118.2 | 14.0 |
| 0 4 4 | 1.9798 | 45.79 | 2 | 637.6 | 10.0 | 107.9 | 11.3 |
| 0 3 −5 | 1.9625 | 46.22 | 2 | 268.7 | 1.7 | 75.0 | 5.4 |
| 0 5 −3 | 1.9504 | 46.53 | 2 | 284.1 | 1.9 | 66.2 | 4.1 |
| 4 4 −2 | 1.9323 | 46.99 | 2 | 269.9 | 1.7 | 61.2 | 3.5 |
| 4 0 6 | 1.9303 | 47.04 | 2 | 271.9 | 1.7 | 62.3 | 3.6 |
| 0 3 5 | 1.9286 | 47.08 | 2 | 280.9 | 1.8 | 69.4 | 4.5 |
| 4 −2 4 | 1.9236 | 47.21 | 2 | 342.5 | 2.7 | 77.8 | 5.6 |
| 4 6 0 | 1.9216 | 47.27 | 2 | 342.9 | 2.7 | 77.9 | 5.6 |
| 0 5 3 | 1.9171 | 47.38 | 2 | 282.3 | 1.8 | 73.6 | 4.9 |
| 4 0 −2 | 1.9168 | 47.39 | 2 | 290.1 | 1.9 | 66.6 | 4.1 |
| 4 4 6 | 1.9109 | 47.55 | 2 | 278.9 | 1.8 | 65.2 | 3.9 |
| 4 −2 0 | 1.9083 | 47.61 | 2 | 309.9 | 2.2 | 68.6 | 4.3 |
| 4 6 4 | 1.9025 | 47.77 | 2 | 309.9 | 2.2 | 70.0 | 4.4 |
| 2 4 −4 | 1.8622 | 48.87 | 2 | 233.4 | 1.2 | 68.6 | 4.1 |
| 2 −2 6 | 1.8614 | 48.89 | 2 | 250.2 | 1.3 | 71.5 | 4.4 |
| 6 3 5 | 1.8540 | 49.10 | 2 | 337.6 | 2.4 | 24.0 | 0.5 |
| −2 2 4 | 1.8345 | 49.66 | 2 | 222.4 | 1.0 | 60.8 | 3.1 |
| 2 4 6 | 1.8311 | 49.76 | 2 | 219.6 | 1.0 | 59.9 | 3.0 |
| −2 4 2 | 1.8246 | 49.94 | 2 | 208.5 | 0.9 | 64.3 | 3.5 |
| 2 6 4 | 1.8212 | 50.04 | 2 | 205.5 | 0.9 | 63.1 | 3.3 |
| 0 2 −6 | 1.8082 | 50.43 | 2 | 476.5 | 4.5 | 69.3 | 3.9 |
| 0 6 −2 | 1.7893 | 51.00 | 2 | 447.4 | 3.9 | 67.3 | 3.7 |
| 0 2 6 | 1.7868 | 51.08 | 2 | 463.9 | 4.1 | 67.2 | 3.6 |
| 0 6 2 | 1.7686 | 51.64 | 2 | 462.0 | 4.0 | 73.3 | 4.2 |
| 6 1 5 | 1.7651 | 51.75 | 2 | 267.6 | 1.3 | 83.9 | 5.5 |
| 6 5 1 | 1.7651 | 51.75 | 2 | 255.6 | 1.2 | 81.3 | 5.2 |
| 6 1 1 | 1.7607 | 51.89 | 2 | 251.1 | 1.2 | 79.9 | 5.0 |
| 6 5 5 | 1.7561 | 52.03 | 2 | 259.6 | 1.2 | 81.7 | 5.2 |
| 4 −2 6 | 1.6650 | 55.11 | 2 | 585.0 | 5.5 | 108.1 | 8.3 |
| 4 6 −2 | 1.6650 | 55.11 | 2 | 560.5 | 5.1 | 103.0 | 7.5 |
| −4 2 2 | 1.6453 | 55.83 | 2 | 522.1 | 4.3 | 94.3 | 6.2 |
| 4 6 6 | 1.6403 | 56.02 | 2 | 545.2 | 4.6 | 98.9 | 6.8 |
| 4 5 −3 | 1.6335 | 56.27 | 2 | 202.3 | 0.6 | 59.9 | 2.5 |
| 4 −1 7 | 1.6323 | 56.32 | 2 | 196.1 | 0.6 | 61.9 | 2.6 |
| 4 −3 5 | 1.6265 | 56.53 | 2 | 247.0 | 0.9 | 59.8 | 2.4 |
| 4 7 −1 | 1.6253 | 56.58 | 2 | 222.7 | 0.8 | 56.6 | 2.2 |
| −4 1 3 | 1.6156 | 56.95 | 2 | 234.4 | 0.8 | 61.7 | 2.6 |
| 4 5 7 | 1.6109 | 57.13 | 2 | 223.4 | 0.7 | 57.7 | 2.2 |
| −4 3 1 | 1.6088 | 57.21 | 2 | 212.7 | 0.7 | 60.2 | 2.4 |
| 4 7 5 | 1.6042 | 57.39 | 2 | 211.6 | 0.7 | 59.9 | 2.4 |
| 4 4 −4 | 1.5418 | 59.95 | 2 | 406.4 | 2.2 | 64.2 | 2.6 |
| 4 0 8 | 1.5397 | 60.04 | 2 | 415.6 | 2.3 | 64.8 | 2.6 |
| 4 −4 4 | 1.5300 | 60.46 | 2 | 387.1 | 2.0 | 62.1 | 2.4 |
| 4 0 −4 | 1.5294 | 60.48 | 2 | 389.4 | 2.0 | 60.7 | 2.3 |
| 4 4 8 | 1.5255 | 60.66 | 2 | 412.1 | 2.2 | 64.7 | 2.6 |
| 4 −4 0 | 1.5180 | 60.99 | 2 | 389.2 | 2.0 | 65.5 | 2.6 |
| 4 8 4 | 1.5141 | 61.16 | 2 | 392.1 | 2.0 | 65.9 | 2.6 |
| 2 −6 3 | 1.5021 | 61.70 | 2 | 228.1 | 0.7 | 62.6 | 2.3 |
| 2 8 −1 | 1.5009 | 61.76 | 2 | 234.4 | 0.7 | 63.2 | 2.4 |
| −2 6 1 | 1.4882 | 62.34 | 2 | 229.1 | 0.6 | 62.3 | 2.3 |
| 2 8 3 | 1.4862 | 62.44 | 2 | 243.1 | 0.7 | 64.7 | 2.5 |
| 8 4 4 | 1.4719 | 63.11 | 2 | 696.3 | 5.8 | 150.3 | 13.1 |
| 0 0 8 | 1.4228 | 65.56 | 2 | 472.6 | 2.5 | 91.8 | 4.6 |
| 0 8 0 | 1.4045 | 66.52 | 2 | 399.7 | 1.7 | 78.0 | 3.3 |
| 0 2 −8 | 1.3857 | 67.54 | 2 | 289.4 | 0.9 | 75.1 | 3.0 |
| 0 2 8 | 1.3729 | 68.26 | 2 | 291.8 | 0.9 | 77.2 | 3.1 |
| 0 8 −2 | 1.3699 | 68.43 | 2 | 353.1 | 1.3 | 86.1 | 3.8 |
| 0 8 2 | 1.3574 | 69.15 | 2 | 307.6 | 0.9 | 72.4 | 2.7 |
| 2 3 −7 | 1.3494 | 69.62 | 2 | 377.5 | 1.4 | 70.2 | 2.5 |
| 2 −1 9 | 1.3484 | 69.68 | 2 | 384.6 | 1.4 | 71.3 | 2.6 |
| 0 6 −6 | 1.3460 | 69.82 | 2 | 400.4 | 1.5 | 80.8 | 3.3 |

### Limits

As a test, six supercells were drawn from the harmonic phonons' own distribution of displacements, with zero-point motion. This is the rms force that the harmonic constants miss in them, as a share of the whole, at the first of 100, 300 and 600 K where it passes 40%. The test's supercell is smaller than the phonons', and has harmonic constants of its own. A large share need not shift an element's mean frequency much.

| T (K) | All atoms of S594 | Mn | Br | Sr | Cs | Hg | Pb |
| --- | --- | --- | --- | --- | --- | --- | --- |
| 300 | 58% | 50% | 57% | 35% | 73% | 53% | 38% |

Texture, absorption, anomalous scattering and diffuse scattering are left out. The neutron pattern is the nuclei's alone, with no magnetic lines. Neutrons are strongly absorbed by natural Hg, and that absorption is left out. In S594 58% of the rms force at 300 K isn't harmonic, so its values at that temperature and above are rough. No separate long-range electric term is added to the phonons, so the splitting of longitudinal from transverse optical modes is missing at Γ and rough near it. Fluorescence from Mn would raise the background at this wavelength (copper Kα₁).

## Local structure and the atoms' vibrations of polymorph S594

The phonons here are calculated in the learned interatomic potential that was used for the structure search.

Total scattering and X-ray absorption fine structure see distances between atoms, blurred by vibration. Neighbours tend to move together, so the blur is less than their separate motions would give. For two atoms joined by the unit vector d, the mean square relative displacement is σ² = d·U₁·d + d·U₂·d − 2⟨(d·u₁)(d·u₂)⟩, where U is an atom's own mean square displacement and the last term is summed over all the phonons with their phases.

### Polymorph S594

The phonons are the learned potential's, from a supercell of 1200 atoms and a mesh of 8×8×6 wave vectors. Distances are those of its static structure, with no thermal expansion.

#### Near contacts

Each row is a set of contacts that symmetry makes equal, in the first shell of its two elements. Two elements are listed if their shortest distance is within 1.25 times the larger of their nearest-neighbour distances. A shell ends at the widest gap in their distances that begins within 1.35 times the shortest. σ² is in Å². The last column is the share of the two atoms' separate motion at 300 K that their moving together removes.

| Pair | Length (Å) | In the primitive cell | σ² at 20 K | σ² at 100 K | σ² at 200 K | σ² at 300 K | σ² at 450 K | σ² at 600 K | Correlation |
| --- | --- | --- | --- | --- | --- | --- | --- | --- | --- |
| Mn–Br | 2.611 | 1 | 0.0029 | 0.0037 | 0.0059 | 0.0083 | 0.0121 | 0.0160 | 80% |
| Mn–Br | 2.619 | 1 | 0.0031 | 0.0042 | 0.0069 | 0.0098 | 0.0143 | 0.0190 | 77% |
| Mn–Br | 2.622 | 1 | 0.0032 | 0.0044 | 0.0071 | 0.0101 | 0.0148 | 0.0196 | 83% |
| Mn–Br | 2.629 | 1 | 0.0036 | 0.0054 | 0.0091 | 0.0131 | 0.0194 | 0.0257 | 77% |
| Mn–Br | 2.675 | 1 | 0.0035 | 0.0048 | 0.0079 | 0.0114 | 0.0168 | 0.0222 | 78% |
| Mn–Br | 2.700 | 1 | 0.0043 | 0.0071 | 0.0126 | 0.0183 | 0.0272 | 0.0361 | 65% |
| Mn–Br | 2.722 | 1 | 0.0047 | 0.0079 | 0.0141 | 0.0207 | 0.0307 | 0.0408 | 62% |
| Mn–Br | 2.755 | 1 | 0.0047 | 0.0083 | 0.0150 | 0.0219 | 0.0326 | 0.0432 | 54% |
| Mn–Br | 2.763 | 1 | 0.0049 | 0.0097 | 0.0177 | 0.0261 | 0.0388 | 0.0516 | 46% |
| Mn–Br | 2.779 | 1 | 0.0045 | 0.0078 | 0.0138 | 0.0202 | 0.0300 | 0.0399 | 63% |
| Mn–Br | 2.883 | 1 | 0.0067 | 0.0162 | 0.0306 | 0.0454 | 0.0677 | 0.0902 | 22% |
| Mn–Br | 2.897 | 1 | 0.0068 | 0.0157 | 0.0296 | 0.0439 | 0.0655 | 0.0872 | 14% |
| Sr–Br | 2.920 | 1 | 0.0024 | 0.0032 | 0.0050 | 0.0072 | 0.0105 | 0.0139 | 88% |
| Sr–Br | 2.943 | 1 | 0.0026 | 0.0034 | 0.0055 | 0.0079 | 0.0115 | 0.0152 | 84% |
| Sr–Br | 2.944 | 1 | 0.0026 | 0.0035 | 0.0057 | 0.0081 | 0.0119 | 0.0157 | 87% |
| Sr–Br | 2.956 | 1 | 0.0026 | 0.0034 | 0.0056 | 0.0080 | 0.0117 | 0.0155 | 84% |
| Sr–Br | 2.956 | 1 | 0.0026 | 0.0035 | 0.0058 | 0.0083 | 0.0121 | 0.0161 | 78% |
| Sr–Br | 2.958 | 1 | 0.0026 | 0.0036 | 0.0059 | 0.0085 | 0.0124 | 0.0165 | 81% |
| Sr–Br | 2.961 | 1 | 0.0026 | 0.0036 | 0.0059 | 0.0085 | 0.0124 | 0.0165 | 81% |
| Sr–Br | 2.963 | 1 | 0.0026 | 0.0036 | 0.0059 | 0.0085 | 0.0124 | 0.0164 | 77% |
| Sr–Br | 2.972 | 1 | 0.0027 | 0.0037 | 0.0062 | 0.0089 | 0.0130 | 0.0173 | 78% |
| Sr–Br | 2.974 | 1 | 0.0027 | 0.0037 | 0.0062 | 0.0089 | 0.0130 | 0.0172 | 78% |
| Sr–Br | 2.985 | 1 | 0.0029 | 0.0041 | 0.0069 | 0.0100 | 0.0147 | 0.0195 | 77% |
| Sr–Br | 3.134 | 1 | 0.0036 | 0.0063 | 0.0112 | 0.0164 | 0.0244 | 0.0324 | 62% |
| Cs–Br | 3.520 | 1 | 0.0044 | 0.0091 | 0.0171 | 0.0253 | 0.0377 | 0.0501 | 77% |
| Cs–Br | 3.551 | 1 | 0.0048 | 0.0108 | 0.0204 | 0.0302 | 0.0451 | 0.0601 | 76% |
| Cs–Br | 3.566 | 1 | 0.0052 | 0.0123 | 0.0235 | 0.0349 | 0.0521 | 0.0694 | 75% |
| Cs–Br | 3.566 | 1 | 0.0049 | 0.0113 | 0.0214 | 0.0318 | 0.0475 | 0.0632 | 78% |
| Cs–Br | 3.583 | 1 | 0.0047 | 0.0104 | 0.0196 | 0.0290 | 0.0433 | 0.0577 | 71% |
| Cs–Br | 3.591 | 1 | 0.0049 | 0.0109 | 0.0206 | 0.0305 | 0.0456 | 0.0607 | 67% |
| Cs–Br | 3.596 | 1 | 0.0052 | 0.0123 | 0.0235 | 0.0349 | 0.0521 | 0.0693 | 69% |
| Cs–Br | 3.608 | 1 | 0.0049 | 0.0109 | 0.0206 | 0.0306 | 0.0457 | 0.0608 | 68% |
| Cs–Br | 3.609 | 1 | 0.0056 | 0.0139 | 0.0265 | 0.0395 | 0.0590 | 0.0785 | 74% |
| Cs–Br | 3.618 | 1 | 0.0052 | 0.0126 | 0.0240 | 0.0357 | 0.0533 | 0.0709 | 69% |
| Cs–Br | 3.622 | 1 | 0.0055 | 0.0139 | 0.0266 | 0.0395 | 0.0590 | 0.0786 | 68% |
| Cs–Br | 3.632 | 1 | 0.0055 | 0.0139 | 0.0266 | 0.0395 | 0.0590 | 0.0786 | 67% |
| Cs–Br | 3.634 | 1 | 0.0064 | 0.0177 | 0.0343 | 0.0511 | 0.0764 | 0.1017 | 67% |
| Cs–Br | 3.636 | 1 | 0.0054 | 0.0131 | 0.0250 | 0.0372 | 0.0555 | 0.0739 | 59% |
| Cs–Br | 3.636 | 1 | 0.0053 | 0.0127 | 0.0241 | 0.0359 | 0.0536 | 0.0714 | 62% |
| Cs–Br | 3.649 | 1 | 0.0053 | 0.0130 | 0.0248 | 0.0368 | 0.0550 | 0.0732 | 57% |
| Cs–Br | 3.668 | 1 | 0.0058 | 0.0150 | 0.0289 | 0.0430 | 0.0642 | 0.0855 | 62% |
| Cs–Br | 3.670 | 1 | 0.0057 | 0.0146 | 0.0280 | 0.0416 | 0.0622 | 0.0828 | 66% |
| Cs–Br | 3.671 | 1 | 0.0055 | 0.0132 | 0.0253 | 0.0376 | 0.0562 | 0.0748 | 67% |
| Cs–Br | 3.672 | 1 | 0.0069 | 0.0200 | 0.0388 | 0.0579 | 0.0866 | 0.1154 | 62% |
| Cs–Br | 3.673 | 1 | 0.0058 | 0.0147 | 0.0282 | 0.0420 | 0.0627 | 0.0835 | 64% |
| Cs–Br | 3.677 | 1 | 0.0062 | 0.0163 | 0.0313 | 0.0466 | 0.0697 | 0.0929 | 67% |
| Cs–Br | 3.679 | 1 | 0.0063 | 0.0169 | 0.0326 | 0.0485 | 0.0725 | 0.0966 | 68% |
| Cs–Br | 3.680 | 1 | 0.0058 | 0.0150 | 0.0288 | 0.0428 | 0.0640 | 0.0852 | 56% |
| Cs–Br | 3.684 | 1 | 0.0060 | 0.0158 | 0.0304 | 0.0453 | 0.0677 | 0.0902 | 60% |
| Cs–Br | 3.685 | 1 | 0.0093 | 0.0313 | 0.0615 | 0.0918 | 0.1375 | 0.1833 | 72% |
| Cs–Br | 3.686 | 1 | 0.0070 | 0.0203 | 0.0394 | 0.0588 | 0.0879 | 0.1171 | 58% |
| Cs–Br | 3.699 | 1 | 0.0064 | 0.0177 | 0.0342 | 0.0510 | 0.0762 | 0.1015 | 54% |
| Cs–Br | 3.701 | 1 | 0.0071 | 0.0213 | 0.0413 | 0.0616 | 0.0922 | 0.1229 | 60% |
| Cs–Br | 3.705 | 1 | 0.0059 | 0.0154 | 0.0295 | 0.0440 | 0.0657 | 0.0875 | 60% |
| Cs–Br | 3.708 | 1 | 0.0081 | 0.0250 | 0.0488 | 0.0729 | 0.1091 | 0.1454 | 65% |
| Cs–Br | 3.714 | 1 | 0.0060 | 0.0161 | 0.0310 | 0.0462 | 0.0691 | 0.0920 | 55% |
| Cs–Br | 3.714 | 1 | 0.0070 | 0.0203 | 0.0394 | 0.0588 | 0.0880 | 0.1173 | 66% |
| Cs–Br | 3.716 | 1 | 0.0064 | 0.0172 | 0.0332 | 0.0494 | 0.0739 | 0.0984 | 58% |
| Cs–Br | 3.722 | 1 | 0.0067 | 0.0188 | 0.0365 | 0.0543 | 0.0813 | 0.1083 | 59% |
| Cs–Br | 3.725 | 1 | 0.0062 | 0.0166 | 0.0321 | 0.0477 | 0.0714 | 0.0951 | 55% |
| Cs–Br | 3.727 | 1 | 0.0083 | 0.0258 | 0.0505 | 0.0754 | 0.1128 | 0.1503 | 60% |
| Cs–Br | 3.730 | 1 | 0.0065 | 0.0179 | 0.0347 | 0.0517 | 0.0774 | 0.1030 | 55% |
| Cs–Br | 3.730 | 1 | 0.0062 | 0.0167 | 0.0322 | 0.0480 | 0.0718 | 0.0956 | 53% |
| Cs–Br | 3.742 | 1 | 0.0063 | 0.0172 | 0.0332 | 0.0494 | 0.0739 | 0.0984 | 49% |
| Cs–Br | 3.764 | 1 | 0.0067 | 0.0187 | 0.0363 | 0.0541 | 0.0809 | 0.1078 | 51% |
| Cs–Br | 3.794 | 1 | 0.0067 | 0.0183 | 0.0354 | 0.0527 | 0.0788 | 0.1050 | 43% |
| Cs–Br | 3.796 | 1 | 0.0098 | 0.0327 | 0.0643 | 0.0961 | 0.1439 | 0.1917 | 53% |
| Cs–Br | 3.803 | 1 | 0.0089 | 0.0286 | 0.0559 | 0.0835 | 0.1251 | 0.1667 | 55% |
| Cs–Br | 3.814 | 1 | 0.0089 | 0.0288 | 0.0564 | 0.0842 | 0.1261 | 0.1680 | 36% |
| Cs–Br | 3.836 | 1 | 0.0109 | 0.0382 | 0.0752 | 0.1125 | 0.1685 | 0.2245 | 36% |
| Cs–Br | 3.836 | 1 | 0.0131 | 0.0492 | 0.0972 | 0.1455 | 0.2180 | 0.2906 | 44% |
| Cs–Br | 3.843 | 1 | 0.0110 | 0.0386 | 0.0760 | 0.1137 | 0.1703 | 0.2270 | 40% |
| Cs–Br | 3.852 | 1 | 0.0088 | 0.0281 | 0.0550 | 0.0822 | 0.1230 | 0.1639 | 26% |
| Cs–Br | 3.907 | 1 | 0.0126 | 0.0463 | 0.0914 | 0.1368 | 0.2050 | 0.2732 | 35% |
| Cs–Br | 3.919 | 1 | 0.0105 | 0.0363 | 0.0714 | 0.1067 | 0.1598 | 0.2130 | 23% |
| Cs–Br | 3.920 | 1 | 0.0106 | 0.0369 | 0.0727 | 0.1086 | 0.1627 | 0.2169 | 17% |
| Cs–Br | 3.921 | 1 | 0.0113 | 0.0418 | 0.0823 | 0.1231 | 0.1845 | 0.2459 | 5% |
| Cs–Br | 3.922 | 1 | 0.0175 | 0.0705 | 0.1398 | 0.2094 | 0.3138 | 0.4183 | 11% |
| Cs–Br | 3.943 | 1 | 0.0180 | 0.0729 | 0.1446 | 0.2166 | 0.3247 | 0.4328 | −2% |
| Cs–Br | 3.950 | 1 | 0.0106 | 0.0375 | 0.0738 | 0.1103 | 0.1653 | 0.2203 | 9% |
| Cs–Br | 3.956 | 1 | 0.0161 | 0.0634 | 0.1256 | 0.1880 | 0.2818 | 0.3757 | 9% |
| Cs–Br | 3.958 | 1 | 0.0130 | 0.0480 | 0.0949 | 0.1420 | 0.2127 | 0.2836 | 9% |
| Cs–Br | 3.982 | 1 | 0.0115 | 0.0417 | 0.0822 | 0.1229 | 0.1842 | 0.2455 | 18% |
| Cs–Br | 3.985 | 1 | 0.0101 | 0.0350 | 0.0688 | 0.1029 | 0.1541 | 0.2053 | 2% |
| Cs–Br | 3.990 | 1 | 0.0140 | 0.0534 | 0.1056 | 0.1580 | 0.2368 | 0.3157 | 16% |
| Cs–Br | 4.004 | 1 | 0.0127 | 0.0478 | 0.0945 | 0.1413 | 0.2118 | 0.2823 | −4% |
| Cs–Br | 4.034 | 1 | 0.0112 | 0.0405 | 0.0798 | 0.1194 | 0.1788 | 0.2384 | −1% |
| Cs–Br | 4.060 | 1 | 0.0128 | 0.0484 | 0.0956 | 0.1430 | 0.2143 | 0.2856 | −8% |
| Cs–Br | 4.078 | 1 | 0.0125 | 0.0472 | 0.0933 | 0.1396 | 0.2092 | 0.2788 | −8% |
| Hg–Br | 2.526 | 1 | 0.0017 | 0.0023 | 0.0037 | 0.0052 | 0.0077 | 0.0101 | 88% |
| Hg–Br | 2.548 | 1 | 0.0018 | 0.0025 | 0.0041 | 0.0058 | 0.0085 | 0.0112 | 87% |
| Hg–Br | 2.819 | 1 | 0.0043 | 0.0113 | 0.0216 | 0.0322 | 0.0480 | 0.0640 | 50% |
| Hg–Br | 2.833 | 1 | 0.0047 | 0.0134 | 0.0258 | 0.0384 | 0.0574 | 0.0764 | 57% |
| Pb–Br | 2.830 | 1 | 0.0023 | 0.0035 | 0.0060 | 0.0086 | 0.0128 | 0.0169 | 83% |
| Pb–Br | 2.901 | 1 | 0.0025 | 0.0042 | 0.0074 | 0.0109 | 0.0161 | 0.0214 | 75% |
| Pb–Br | 2.906 | 1 | 0.0023 | 0.0037 | 0.0064 | 0.0093 | 0.0137 | 0.0182 | 77% |
| Pb–Br | 2.907 | 1 | 0.0024 | 0.0038 | 0.0066 | 0.0097 | 0.0143 | 0.0190 | 84% |
| Pb–Br | 2.915 | 1 | 0.0031 | 0.0063 | 0.0116 | 0.0170 | 0.0254 | 0.0337 | 60% |
| Pb–Br | 2.918 | 1 | 0.0025 | 0.0041 | 0.0072 | 0.0106 | 0.0156 | 0.0208 | 87% |
| Pb–Br | 2.928 | 1 | 0.0025 | 0.0040 | 0.0071 | 0.0103 | 0.0153 | 0.0203 | 83% |
| Pb–Br | 2.932 | 1 | 0.0025 | 0.0042 | 0.0074 | 0.0108 | 0.0159 | 0.0212 | 77% |
| Pb–Br | 2.944 | 1 | 0.0025 | 0.0041 | 0.0073 | 0.0106 | 0.0157 | 0.0209 | 77% |
| Pb–Br | 2.945 | 1 | 0.0027 | 0.0045 | 0.0081 | 0.0119 | 0.0176 | 0.0234 | 87% |
| Pb–Br | 2.945 | 1 | 0.0025 | 0.0042 | 0.0074 | 0.0108 | 0.0160 | 0.0212 | 77% |
| Pb–Br | 2.947 | 1 | 0.0033 | 0.0069 | 0.0129 | 0.0190 | 0.0283 | 0.0376 | 65% |
| Pb–Br | 2.964 | 1 | 0.0026 | 0.0044 | 0.0079 | 0.0115 | 0.0171 | 0.0227 | 75% |
| Pb–Br | 2.987 | 1 | 0.0026 | 0.0044 | 0.0079 | 0.0115 | 0.0171 | 0.0227 | 72% |
| Pb–Br | 3.022 | 1 | 0.0029 | 0.0057 | 0.0103 | 0.0152 | 0.0226 | 0.0301 | 63% |
| Pb–Br | 3.029 | 1 | 0.0039 | 0.0095 | 0.0181 | 0.0268 | 0.0400 | 0.0533 | 50% |
| Pb–Br | 3.175 | 1 | 0.0041 | 0.0096 | 0.0181 | 0.0269 | 0.0401 | 0.0534 | 40% |
| Pb–Br | 3.322 | 1 | 0.0039 | 0.0100 | 0.0189 | 0.0281 | 0.0420 | 0.0559 | 42% |

Where a shell is narrow, a measurement sees its thermal σ² and the static variance of its lengths added together. By kind, and split at any gap of over 0.2 Å, these are:

| Pair | Contacts in the primitive cell | Mean length (Å) | Static variance (Å²) | Thermal σ² at 20 K (Å²) | At 300 K | Range of lengths (Å) | Range of σ² at 300 K |
| --- | --- | --- | --- | --- | --- | --- | --- |
| Mn–Br | 12 | 2.721 | 0.0089 | 0.0044 | 0.0208 | 2.611 to 2.897 | 0.0083 to 0.0454 |
| Sr–Br | 12 | 2.972 | 0.0026 | 0.0027 | 0.0091 | 2.920 to 3.134 | 0.0072 to 0.0164 |
| Cs–Br | 65 | 3.758 | 0.0201 | 0.0082 | 0.0757 | 3.520 to 4.078 | 0.0253 to 0.2166 |
| Hg–Br from 2.53 Å | 2 | 2.537 | 0.0001 | 0.0017 | 0.0055 | 2.526 to 2.548 | 0.0052 to 0.0058 |
| Hg–Br from 2.82 Å | 2 | 2.826 | 0.0000 | 0.0045 | 0.0353 | 2.819 to 2.833 | 0.0322 to 0.0384 |
| Pb–Br | 18 | 2.973 | 0.0120 | 0.0028 | 0.0144 | 2.830 to 3.322 | 0.0086 to 0.0281 |

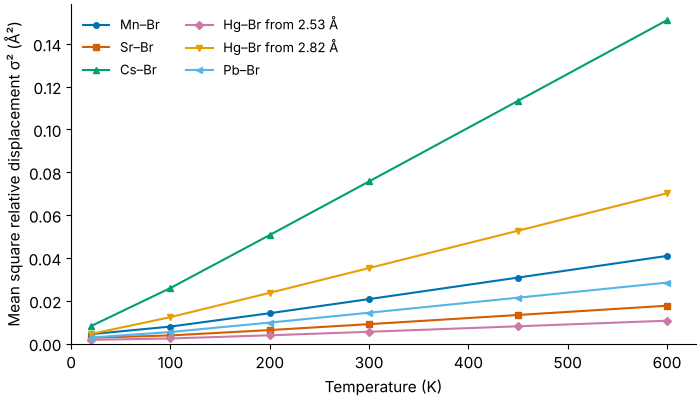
The mean σ² of each kind of near contact in S594. A stiff bond has a small value that rises slowly.

#### Pair distribution

Every pair within 13.5 Å adds a Gaussian of variance σ² at its distance. With ρᵢⱼ(r) the pairs of two elements per Å and per atom, each counted from both of its atoms, ρ the atoms per Å³ and w an element's weight, G(r) = Σ wᵢ·wⱼ·ρᵢⱼ(r)/(⟨w⟩²·r) − 4πr·ρ. Here ρ = 1/36.724. For X-rays w is taken as the atomic number, and for neutrons it is the natural element's scattering length in pymatgen's table. That length is negative for Mn, whose pairs with the other elements give negative peaks. At 300 K, in 1/Å²:

| r (Å) | X-rays | neutrons |
| --- | --- | --- |
| 1.20 | −0.41 | −0.41 |
| 1.30 | −0.44 | −0.44 |
| 1.40 | −0.48 | −0.48 |
| 1.50 | −0.51 | −0.51 |
| 1.60 | −0.55 | −0.55 |
| 1.70 | −0.58 | −0.58 |
| 1.80 | −0.62 | −0.62 |
| 1.90 | −0.65 | −0.65 |
| 2.00 | −0.68 | −0.68 |
| 2.10 | −0.72 | −0.72 |
| 2.20 | −0.75 | −0.75 |
| 2.30 | −0.78 | −0.78 |
| 2.40 | −0.72 | −0.75 |
| 2.50 | −0.42 | −0.57 |
| 2.60 | −0.33 | −0.81 |
| 2.70 | −0.31 | −0.86 |
| 2.80 | 0.27 | 0.04 |
| 2.90 | 1.13 | 1.33 |
| 3.00 | 0.88 | 1.20 |
| 3.10 | −0.11 | 0.02 |
| 3.20 | −0.55 | −0.53 |
| 3.30 | −0.51 | −0.51 |
| 3.40 | −0.24 | −0.25 |
| 3.50 | 0.15 | 0.17 |
| 3.60 | 0.53 | 0.66 |
| 3.70 | 0.76 | 1.08 |
| 3.80 | 0.79 | 1.30 |
| 3.90 | 0.66 | 1.30 |
| 4.00 | 0.44 | 1.12 |
| 4.10 | 0.21 | 0.83 |
| 4.20 | 0.01 | 0.51 |
| 4.30 | −0.12 | 0.20 |
| 4.40 | −0.18 | −0.07 |
| 4.50 | −0.16 | −0.29 |
| 4.60 | −0.09 | −0.44 |
| 4.70 | −0.01 | −0.53 |
| 4.80 | 0.05 | −0.57 |
| 4.90 | 0.07 | −0.57 |
| 5.00 | 0.02 | −0.58 |
| 5.10 | −0.09 | −0.62 |
| 5.20 | −0.23 | −0.68 |
| 5.30 | −0.33 | −0.72 |
| 5.40 | −0.36 | −0.72 |
| 5.50 | −0.31 | −0.67 |
| 5.60 | −0.22 | −0.56 |
| 5.70 | −0.10 | −0.36 |
| 5.80 | 0.02 | −0.07 |
| 5.90 | 0.05 | 0.11 |
| 6.00 | −0.02 | 0.10 |
| 6.10 | −0.06 | 0.07 |
| 6.20 | 0.04 | 0.17 |
| 6.30 | 0.21 | 0.34 |
| 6.40 | 0.38 | 0.51 |
| 6.50 | 0.51 | 0.66 |
| 6.60 | 0.57 | 0.75 |
| 6.70 | 0.55 | 0.76 |
| 6.80 | 0.44 | 0.69 |
| 6.90 | 0.26 | 0.56 |
| 7.00 | 0.06 | 0.38 |
| 7.10 | −0.15 | 0.19 |
| 7.20 | −0.33 | 0.01 |
| 7.30 | −0.48 | −0.13 |
| 7.40 | −0.57 | −0.25 |
| 7.50 | −0.62 | −0.33 |
| 7.60 | −0.59 | −0.36 |
| 7.70 | −0.48 | −0.34 |
| 7.80 | −0.29 | −0.26 |
| 7.90 | −0.06 | −0.14 |
| 8.00 | 0.15 | −0.01 |

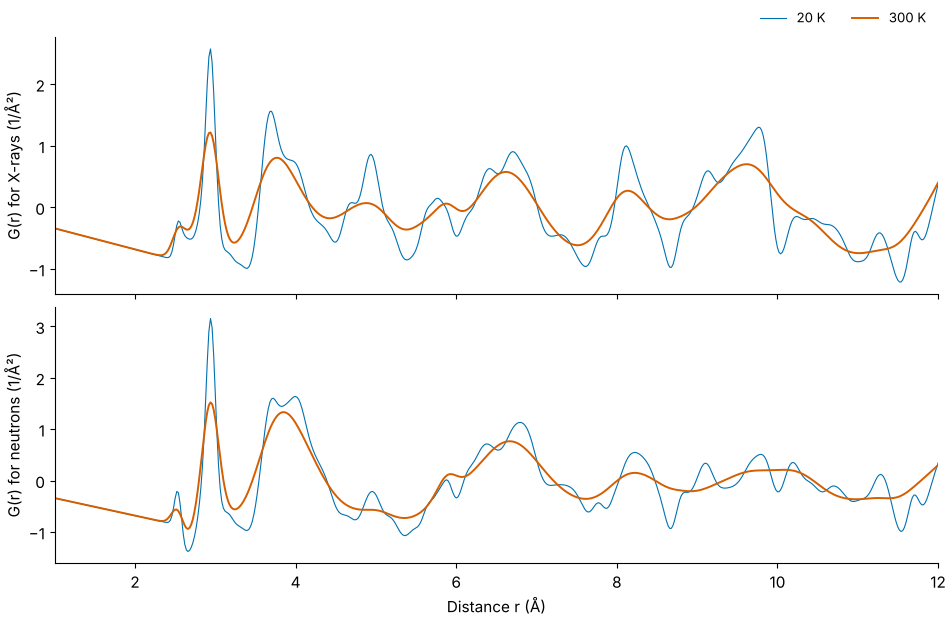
The reduced pair distribution function of S594 at 20 and 300 K, weighted for X-rays and for neutrons. The peaks' widths come from harmonic vibration alone, with no instrument's blur.

#### Kinetic energies and isotopes

An atom's kinetic energy K is half of its share of every mode's energy, and its mean force constant is its mass times its mean square angular frequency. K exceeds the classical 3kT/2 by an amount that, when hot, goes as the force constant over the mass, so among one element's sites the stiffest draws the heavy isotopes most. Modes too soft to count elsewhere are given their classical energy here. For a nominal isotope one unit heavier than the element's mean mass m, whether or not it has one, ln β = (K/kT − 3/2)/(m + 1), to first order in the mass. For the first site below at 300 K that is (40.222/25.852 − 1.5)/(54.94 + 1) = 1.00×10⁻³. Between two phases at equilibrium the difference of their 1000 ln β is the vibrational part of the fractionation, per thousand. In the heaviest elements the nucleus's size matters more.

| Element | Atoms | Nearest neighbour (Å) | K at 20 K (meV) | K at 300 K | K at 600 K | Force constant (N/m) | 1000 ln β at 300 K | At 600 K |
| --- | --- | --- | --- | --- | --- | --- | --- | --- |
| Mn | 1 | 2.622 | 12.435 | 40.222 | 78.283 | 63 | 1.00 | 0.25 |
| Mn | 1 | 2.611 | 12.453 | 40.299 | 78.323 | 67 | 1.05 | 0.27 |
| Br | 1 | 2.526 | 8.334 | 39.602 | 77.972 | 53 | 0.39 | 0.10 |
| Br | 1 | 2.907 | 7.680 | 39.418 | 77.878 | 41 | 0.31 | 0.08 |
| Br | 1 | 2.958 | 7.079 | 39.359 | 77.848 | 37 | 0.28 | 0.07 |
| Br | 1 | 2.901 | 7.815 | 39.418 | 77.878 | 41 | 0.31 | 0.08 |
| Br | 1 | 2.944 | 7.725 | 39.434 | 77.886 | 42 | 0.31 | 0.08 |
| Br | 1 | 2.963 | 7.005 | 39.348 | 77.843 | 36 | 0.27 | 0.07 |
| Br | 1 | 2.548 | 8.711 | 39.631 | 77.986 | 55 | 0.41 | 0.10 |
| Br | 1 | 2.833 | 7.393 | 39.334 | 77.835 | 35 | 0.27 | 0.07 |
| Br | 1 | 2.622 | 7.961 | 39.406 | 77.871 | 40 | 0.30 | 0.08 |
| Br | 1 | 2.918 | 8.027 | 39.465 | 77.901 | 44 | 0.33 | 0.08 |
| Br | 1 | 2.755 | 7.578 | 39.335 | 77.835 | 35 | 0.27 | 0.07 |
| Br | 1 | 2.722 | 7.324 | 39.294 | 77.815 | 33 | 0.25 | 0.06 |
| Br | 1 | 2.675 | 8.071 | 39.466 | 77.902 | 44 | 0.33 | 0.08 |
| Br | 1 | 2.920 | 8.245 | 39.534 | 77.937 | 48 | 0.36 | 0.09 |
| Br | 1 | 2.945 | 7.000 | 39.358 | 77.848 | 37 | 0.28 | 0.07 |
| Br | 1 | 2.611 | 8.496 | 39.557 | 77.948 | 50 | 0.37 | 0.09 |
| Br | 1 | 2.928 | 8.093 | 39.480 | 77.909 | 45 | 0.34 | 0.08 |
| Br | 1 | 2.906 | 7.385 | 39.419 | 77.878 | 41 | 0.31 | 0.08 |
| Br | 1 | 2.779 | 7.585 | 39.391 | 77.864 | 39 | 0.29 | 0.07 |
| Br | 1 | 2.700 | 7.860 | 39.369 | 77.853 | 38 | 0.28 | 0.07 |
| Br | 1 | 2.763 | 7.515 | 39.354 | 77.845 | 37 | 0.28 | 0.07 |
| Br | 1 | 2.619 | 7.760 | 39.428 | 77.883 | 42 | 0.31 | 0.08 |
| Br | 1 | 2.629 | 7.713 | 39.383 | 77.860 | 39 | 0.29 | 0.07 |
| Br | 1 | 2.897 | 7.252 | 39.301 | 77.818 | 33 | 0.25 | 0.06 |
| Sr | 1 | 2.920 | 11.478 | 40.077 | 78.210 | 91 | 0.57 | 0.14 |
| Sr | 1 | 2.943 | 11.930 | 40.162 | 78.253 | 97 | 0.60 | 0.15 |
| Cs | 1 | 3.670 | 4.738 | 38.964 | 77.649 | 20 | 0.05 | 0.01 |
| Cs | 1 | 3.583 | 4.589 | 38.953 | 77.644 | 19 | 0.05 | 0.01 |
| Cs | 1 | 3.551 | 4.888 | 38.985 | 77.660 | 22 | 0.06 | 0.01 |
| Cs | 1 | 3.673 | 4.803 | 38.969 | 77.651 | 20 | 0.06 | 0.01 |
| Cs | 1 | 3.520 | 4.949 | 38.991 | 77.663 | 22 | 0.06 | 0.02 |
| Cs | 1 | 3.566 | 4.951 | 38.989 | 77.662 | 22 | 0.06 | 0.02 |
| Cs | 1 | 3.634 | 4.451 | 38.938 | 77.636 | 17 | 0.05 | 0.01 |
| Cs | 1 | 3.566 | 4.925 | 38.990 | 77.662 | 22 | 0.06 | 0.02 |
| Hg | 1 | 2.526 | 6.447 | 39.340 | 77.840 | 91 | 0.11 | 0.03 |
| Pb | 1 | 2.830 | 6.855 | 39.255 | 77.795 | 79 | 0.09 | 0.02 |
| Pb | 1 | 2.901 | 6.941 | 39.254 | 77.795 | 79 | 0.09 | 0.02 |
| Pb | 1 | 2.915 | 6.480 | 39.192 | 77.764 | 68 | 0.08 | 0.02 |

### Limits

As a test, six supercells were drawn from the harmonic phonons' own distribution of displacements, with zero-point motion. This is the rms force that the harmonic constants miss in them, as a share of the whole, at the first of 100, 300 and 600 K where it passes 40%. The test's supercell is smaller than the phonons', and has harmonic constants of its own. A large share need not shift an element's mean frequency much.

| T (K) | All atoms of S594 | Mn | Br | Sr | Cs | Hg | Pb |
| --- | --- | --- | --- | --- | --- | --- | --- |
| 300 | 58% | 50% | 57% | 35% | 73% | 53% | 38% |

The motion is harmonic, so the peaks are symmetric. These values have no error bar of their own. The potential has no spins, so magnetic order, its heat capacity and its coupling to the lattice are left out. In S594 58% of the rms force at 300 K isn't harmonic, so its values at that temperature and above are rough. No separate long-range electric term is added to the phonons, so the splitting of longitudinal from transverse optical modes is missing at Γ and rough near it. The Cs–Br shell has no clear end, as the next distance after 4.078 Å is 4.212 Å. Neutrons are strongly absorbed by natural Hg, and that absorption is left out.

## Optical properties of Cs8Sr2Mn2HgPb3Br24 in polymorph S594

It is one ordered structure, in space group P1.

#### Set-up

The cell has 40 atoms, and these vectors in Å, which fix the axes x, y and z and all fractional coordinates: a₁ = (11.7638, 0.0016, -0.0064); a₂ = (5.8830, 11.1852, -0.0154); a₃ = (5.8716, -0.0296, 11.2713). The ground state is that of r²SCAN+rVV10 in VASP, at 600 eV on a 2×2×2 mesh, with 358 valence electrons. A Hubbard U − J of 1.7 eV on the d shell of Mn is added, as calculated in VASP for this composition, chosen within the range tried to match HSE06's moment, and the structure is kept as it was relaxed, without a U and with the relaxation's own spins. The spins are in the lowest collinear order that was found for a cell of 40 atoms, with opposed sublattices.

```
       N       E                     dE             d eps       ncg     rms          rms(c)
DAV:   1     0.525526249368E+04    0.52553E+04   -0.15312E+05  7680   0.171E+03
DAV:   2     0.251309704821E+03   -0.50040E+04   -0.48181E+04 11805   0.674E+02
DAV:   3    -0.847581330526E+03   -0.10989E+04   -0.10576E+04 13575   0.339E+02
DAV:   4    -0.967467360147E+03   -0.11989E+03   -0.11817E+03 13905   0.111E+02
DAV:   5    -0.976035569268E+03   -0.85682E+01   -0.84821E+01 12840   0.318E+01
DAV:   6    -0.976929293628E+03   -0.89372E+00   -0.88742E+00 12720   0.114E+01    0.384E+01
DAV:   7    -0.877474440010E+03    0.99455E+02   -0.98238E+01 12480   0.579E+01    0.212E+01
DAV:   8    -0.876821676540E+03    0.65276E+00   -0.65046E+00 14100   0.154E+01    0.174E+01
DAV:   9    -0.875055993640E+03    0.17657E+01   -0.80623E+00 12720   0.155E+01    0.100E+01
DAV:  10    -0.875465621396E+03   -0.40963E+00   -0.37758E+00 12855   0.558E+00    0.618E+00
DAV:  11    -0.875518552560E+03   -0.52931E-01   -0.36721E-01 13185   0.342E+00    0.413E+00
DAV:  12    -0.875453529227E+03    0.65023E-01   -0.36516E-01 13215   0.312E+00    0.126E+00
DAV:  13    -0.875454470715E+03   -0.94149E-03   -0.61026E-02 12240   0.840E-01    0.549E-01
DAV:  14    -0.875455210059E+03   -0.73934E-03   -0.72607E-03 13785   0.691E-01    0.248E-01
DAV:  15    -0.875455646245E+03   -0.43619E-03   -0.31223E-03 12675   0.244E-01    0.149E-01
DAV:  16    -0.875456056953E+03   -0.41071E-03   -0.13009E-03 12360   0.216E-01    0.103E-01
DAV:  17    -0.875456131948E+03   -0.74994E-04   -0.37427E-04 12285   0.888E-02    0.469E-02
DAV:  18    -0.875456095904E+03    0.36044E-04   -0.21176E-04 11985   0.114E-01    0.296E-02
DAV:  19    -0.875456124432E+03   -0.28528E-04   -0.46349E-05  7905   0.554E-02    0.196E-02
DAV:  20    -0.875456141880E+03   -0.17448E-04   -0.12980E-05  5880   0.494E-02    0.110E-02
DAV:  21    -0.875456136507E+03    0.53724E-05   -0.16471E-05  6300   0.273E-02
   1 F= -.87545614E+03 E0= -.87545614E+03  d E =-.955274E-33  mag=     0.0000
```

Its density was then held while many empty bands were found on other meshes. ε₂ is the sum of the squared dipoles of all the vertical transitions at each energy, broadened by Gaussians of 0.1 eV, since tetrahedra need too much memory in so large a cell. This treats electrons and holes as independent, so it has no excitons, no local fields and no transitions that need a phonon. These are the optical run's main settings.

```
ENCUT = 600
NBANDS = 585
ISMEAR = 0
SIGMA = 0.1
ISPIN = 2
LDAU = True
LDAUL = 2 -1 -1 -1 -1 -1
LDAUU = 1.7 0.0 0.0 0.0 0.0 0.0
METAGGA = R2SCAN
LUSE_VDW = True
BPARAM = 11.95
CPARAM = 0.0093
ICHARG = 11
LOPTICS = True
OMEGAMAX = 120
NEDOS = 12001
CSHIFT = 1e-06
```

#### Convergence

On the 2×1×1 mesh VASP's real part begins with the static tensor:

```
  frequency dependent      REAL DIELECTRIC FUNCTION (independent particle, no local field effects) density-density
     E(ev)        X           Y           Z
    0.000000    3.719995    3.829412    3.771790
```

On the 3×2×2 mesh VASP's real part begins with the static tensor:

```
  frequency dependent      REAL DIELECTRIC FUNCTION (independent particle, no local field effects) density-density
     E(ev)        X           Y           Z
    0.000000    3.685840    3.833008    3.782874
```

| Mesh | Distinct points | Bands | Complete to (eV) | Least direct gap (eV) | ε₁(0) along x | Along y | Along z | Mean |
| --- | --- | --- | --- | --- | --- | --- | --- | --- |
| 2×1×1 | 2 | 600 | 22.67 | 2.071 | 3.719 | 3.829 | 3.771 | 3.773 |
| 3×2×2 | 8 | 600 | 22.63 | 2.044 | 3.685 | 3.833 | 3.782 | 3.767 |

A run is complete up to its top band's lowest level, measured from the valence top. VASP rounds the number of bands up to suit its processors, so two meshes can have unlike numbers. The finer mesh is the one used from here on. As a check, the static limit was also summed directly from the dipoles at the mesh's points, as ε = 1 + (8π e²/V) Σ w r²/ΔE, where r² is the squared dipole as a mean over x, y and z, with e² = 14.400 eV Å, V = 1483.39 Å³ and w each point's weight with its spins. That gives 3.767, against 3.767 from VASP. Up to 20 eV, where both runs are complete, this sum is 3.693 on the coarser mesh and 3.686 on the finer. The table shows how this sum and the oscillator strengths build up with the transitions' energy.

| Up to (eV) | ε₁(0) so far | Electrons' worth of strength |
| --- | --- | --- |
| 3 | 1.123 | 0.83 |
| 4 | 1.232 | 2.30 |
| 5 | 1.606 | 10.64 |
| 6 | 1.945 | 21.53 |
| 7 | 2.191 | 32.75 |
| 8 | 2.485 | 50.58 |
| 9 | 2.724 | 69.08 |
| 10 | 2.908 | 86.85 |
| 12 | 3.188 | 122.85 |
| 14 | 3.394 | 160.64 |
| 16 | 3.574 | 203.71 |
| 18 | 3.644 | 225.21 |
| 20 | 3.686 | 241.47 |
| 22 | 3.716 | 255.78 |
| 24 | 3.740 | 268.78 |
| 26 | 3.751 | 276.56 |
| 28 | 3.756 | 280.12 |
| 30 | 3.759 | 282.73 |
| all | 3.767 | 296.46 |

A complete set of bands would give about the cell's 358 electrons, so 62 are missing, all in transitions above 22.63 eV. One electron's strength at the energy ΔE adds (4π e² ħ²/mV)/ΔE² = 0.93 eV²/ΔE² to the static permittivity. So the permittivity here is too low, by at most 62 × 0.93/22.63² = 0.11, and by less as far as those transitions lie higher.

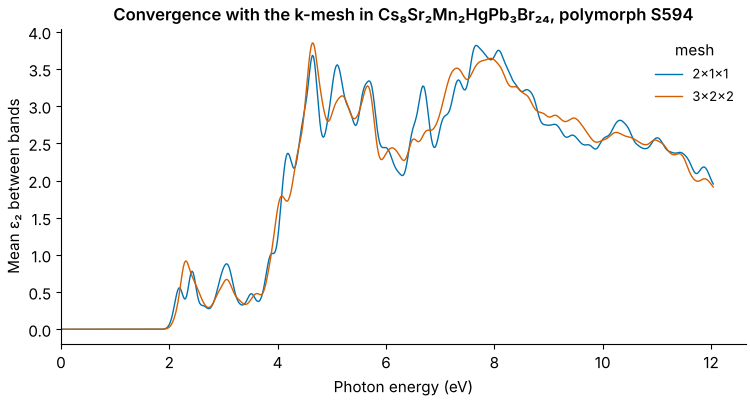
The mean ε₂ of transitions between bands on each k-mesh, as calculated, with no shift and no further smoothing.

#### The gap

The band edges were sought on the finer mesh and in a further run at the held density, at Γ and at the points where the band edges lay without a U. These are VASP's levels in eV round the gap, where the edges and the least direct gap lie.

```
 spin component 2
 k-point     1 :       0.0000    0.0000    0.5000
  band No.  band energies     occupation
    178      -0.1102      1.00000
    179       0.2644      1.00000
    180       2.3080      0.00000
    181       4.0506      0.00000
 spin component 1
 k-point     2 :       0.0000    0.5000    0.5000
  band No.  band energies     occupation
    178      -0.0463      1.00000
    179       0.1241      1.00000
    180       2.2600      0.00000
    181       3.9977      0.00000
```

So r²SCAN+rVV10+U has the valence top at (0, 0, 0.5), spin 2 and the conduction bottom at (0, 0.5, 0.5), spin 1, and its gap is 2.2600 − 0.2644 = 1.996 eV. The least direct gap is 2.044 eV, at (0, 0, 0.5), spin 2.

A semilocal functional tends to make gaps too narrow, so the levels were calculated again in the hybrid HSE06, with no U. A gap needs fewer k-points than a spectrum does. It was run at 500 eV on a 2×1×1 mesh, with the points where the band edges lay without a U added at no weight where the mesh lacks them. r²SCAN+U was run first with the same settings and no rVV10, to give the starting orbitals and a gap to compare with.

```
 spin component 1
 k-point     1 :       0.0000    0.0000    0.0000
  band No.  band energies     occupation
    178      -0.0531      1.00000
    179       0.0408      1.00000
    180       2.4632      0.00000
    181       4.0964      0.00000
 k-point     2 :       0.5000    0.0000    0.0000
  band No.  band energies     occupation
    178       0.0233      1.00000
    179       0.0831      1.00000
    180       2.2583      0.00000
    181       3.7241      0.00000
 k-point     3 :       0.0000    0.0000    0.5000
  band No.  band energies     occupation
    178      -0.0563      1.00000
    179       0.0906      1.00000
    180       2.4186      0.00000
    181       4.0831      0.00000
 k-point     4 :       0.0000    0.5000    0.5000
  band No.  band energies     occupation
    178      -0.0359      1.00000
    179       0.1311      1.00000
    180       2.2835      0.00000
    181       4.0303      0.00000
 spin component 2
 k-point     1 :       0.0000    0.0000    0.0000
  band No.  band energies     occupation
    178      -0.0014      1.00000
    179       0.2618      1.00000
    180       2.3472      0.00000
    181       4.0929      0.00000
 k-point     2 :       0.5000    0.0000    0.0000
  band No.  band energies     occupation
    178      -0.0871      1.00000
    179       0.1874      1.00000
    180       2.3408      0.00000
    181       3.7367      0.00000
 k-point     3 :       0.0000    0.0000    0.5000
  band No.  band energies     occupation
    178      -0.0989      1.00000
    179       0.2725      1.00000
    180       2.3308      0.00000
    181       4.0842      0.00000
 k-point     4 :       0.0000    0.5000    0.5000
  band No.  band energies     occupation
    178       0.0129      1.00000
    179       0.1354      1.00000
    180       2.2923      0.00000
    181       4.0125      0.00000
```

Its gap is 2.2583 − 0.2725 = 1.986 eV, and its least direct gap among these few points 2.058 eV. The hybrid then took these settings and cycles.

```
ENCUT = 500
NBANDS = 195
ISPIN = 2
GGA = PE
LHFCALC = True
HFSCREEN = 0.20787
PRECFOCK = Fast
```

```
       N       E                     dE             d eps       ncg     rms          rms(c)
DAV:   1    -0.194908918629E+03   -0.19491E+03   -0.11652E+01  4755   0.281E+01    0.327E+01
DAV:   2    -0.194885476529E+03    0.23442E-01   -0.61505E-01  5685   0.480E+00    0.297E+01
DAV:   3    -0.194815294021E+03    0.70183E-01   -0.11101E-01  5160   0.224E+00    0.236E+01
DAV:   4    -0.194790727687E+03    0.24566E-01   -0.42145E-02  4800   0.139E+00    0.184E+01
DAV:   5    -0.194782426730E+03    0.83010E-02   -0.14636E-02  3840   0.783E-01    0.143E+01
DAV:   6    -0.194779646783E+03    0.27799E-02   -0.62812E-03  2970   0.495E-01    0.110E+01
DAV:   7    -0.194778694397E+03    0.95239E-03   -0.27369E-03  2760   0.371E-01    0.849E+00
DAV:   8    -0.194778353045E+03    0.34135E-03   -0.99612E-04  2205   0.280E-01
   1 F= -.19477835E+03 E0= -.19477835E+03  d E =-.109312E-87  mag=     0.0000
```

These are its levels at every point that was run.

```
 spin component 1
 k-point     1 :       0.0000    0.0000    0.0000
  band No.  band energies     occupation
    178      -0.3814      1.00000
    179      -0.3250      1.00000
    180       2.7241      0.00000
    181       4.2592      0.00000
 k-point     2 :       0.5000    0.0000    0.0000
  band No.  band energies     occupation
    178      -0.3246      1.00000
    179      -0.2433      1.00000
    180       2.5030      0.00000
    181       3.8526      0.00000
 k-point     3 :       0.0000    0.0000    0.5000
  band No.  band energies     occupation
    178      -0.4342      1.00000
    179      -0.2685      1.00000
    180       2.6749      0.00000
    181       4.2354      0.00000
 k-point     4 :       0.0000    0.5000    0.5000
  band No.  band energies     occupation
    178      -0.4138      1.00000
    179      -0.2388      1.00000
    180       2.5180      0.00000
    181       4.1504      0.00000
 spin component 2
 k-point     1 :       0.0000    0.0000    0.0000
  band No.  band energies     occupation
    178      -0.3613      1.00000
    179      -0.0804      1.00000
    180       2.6051      0.00000
    181       4.2335      0.00000
 k-point     2 :       0.5000    0.0000    0.0000
  band No.  band energies     occupation
    178      -0.4295      1.00000
    179      -0.1553      1.00000
    180       2.5921      0.00000
    181       3.8810      0.00000
 k-point     3 :       0.0000    0.0000    0.5000
  band No.  band energies     occupation
    178      -0.5044      1.00000
    179      -0.0665      1.00000
    180       2.5858      0.00000
    181       4.2262      0.00000
 k-point     4 :       0.0000    0.5000    0.5000
  band No.  band energies     occupation
    178      -0.3368      1.00000
    179      -0.2414      1.00000
    180       2.5344      0.00000
    181       4.1383      0.00000
```

The valence top lies at (0, 0, 0.5) in spin 2 and the conduction bottom at (0.5, 0, 0) in spin 1, so the gap is 2.5030 − (-0.0665) = 2.570 eV. Among these points the least direct gap is 2.652 eV, at (0, 0, 0.5). At the same settings the hybrid thus changes the gap by +0.584 eV. Those settings, with no rVV10, a lower cutoff and fewer points, take the gap from r²SCAN+rVV10+U's 1.996 to 1.986 eV, which no error bar here covers. Against the gap of the spectrum's own bands, HSE06's lies 2.5695 − 1.9956 = 0.5739 eV higher. Moving all their empty levels up by that puts their least direct gap at 2.044 + 0.574 = 2.62 eV.

These are the gaps within each spin, from the levels of those two runs.

| Spin | r²SCAN+U (eV) | HSE06 (eV) | Change |
| --- | --- | --- | --- |
| 1 | 2.127 | 2.742 | +0.615 |
| 2 | 2.020 | 2.601 | +0.581 |

For an error bar both were run again on a 1×1×1 mesh. First r²SCAN+U, then HSE06:

```
 spin component 2
 k-point     2 :       0.0000    0.0000    0.5000
  band No.  band energies     occupation
    178      -0.0841      1.00000
    179       0.2798      1.00000
    180       2.3460      0.00000
    181       4.0887      0.00000
 spin component 1
 k-point     3 :       0.0000    0.5000    0.5000
  band No.  band energies     occupation
    178      -0.0386      1.00000
    179       0.1271      1.00000
    180       2.2885      0.00000
    181       4.0383      0.00000
```

```
 spin component 2
 k-point     2 :       0.0000    0.0000    0.5000
  band No.  band energies     occupation
    178      -0.5019      1.00000
    179      -0.0743      1.00000
    180       2.5987      0.00000
    181       4.2335      0.00000
 spin component 1
 k-point     3 :       0.0000    0.5000    0.5000
  band No.  band energies     occupation
    178      -0.4114      1.00000
    179      -0.2292      1.00000
    180       2.5112      0.00000
    181       4.1547      0.00000
```

Here the gaps are 2.2885 − 0.2798 = 2.009 eV and 2.5112 − (-0.0743) = 2.586 eV, so the hybrid's change is +0.577 eV. HSE06's gaps on the two meshes differ by |2.5695 − 2.5855| = 0.0160 eV.

Heavy atoms' orbitals make up part of the band edges, so r²SCAN+U was also run with spinors and spin–orbit coupling, self-consistently on a 2×1×1 mesh with the points where the band edges lay without a U added, and with the spins along z. Without the coupling it gave edges that are already printed above. These are the edges with it, where each level holds one electron.

```
 k-point     3 :       0.0000    0.0000    0.5000
  band No.  band energies     occupation
    355      -0.0655      1.00000
    356      -0.0200      1.00000
    357       0.1211      1.00000
    358       0.3031      1.00000
    359       2.3038      0.00000
    360       2.3925      0.00000
    361       3.3588      0.00000
    362       3.4169      0.00000
 k-point     2 :       0.5000    0.0000    0.0000
  band No.  band energies     occupation
    355      -0.0432      1.00000
    356       0.0643      1.00000
    357       0.1194      1.00000
    358       0.2231      1.00000
    359       2.2196      0.00000
    360       2.3012      0.00000
    361       3.2442      0.00000
    362       3.2861      0.00000
```

The gap goes from 2.2583 − 0.2725 = 1.986 eV to 2.2196 − 0.3031 = 1.916 eV, a change of -0.069 eV. Added to HSE06's gap, that gives 2.50 eV. The spectrum below leaves the coupling out.

#### Which transitions are allowed

A transition's oscillator strength along an axis is f = ΔE |r|² / (ħ²/2m), with r the dipole between its two states, read from VASP's file WAVEDER. It is added up over degenerate levels, for one spin. ħ²/2m is 3.810 eV Å². Here and below, physical constants are CODATA's. V1 is the highest filled band and C1 the lowest empty one. Here a transition counts as allowed if f reaches 0.05 along some axis, as forbidden if it stays under 0.001, and as weak in between. These are the lowest at the points of the further run, among those from at most the 11 highest filled bands to at most the 7 lowest empty ones, with r²SCAN+rVV10+U's own energies.

At (0, 0, 0.5):

| ΔE (eV) | Spin | From | To | r² along x, y, z (Å²) | f along x | f along y | f along z | Kind |
| --- | --- | --- | --- | --- | --- | --- | --- | --- |
| 2.044 | 2 | V1 (Br p 60%, Mn d 20% and Pb s 17%) | C1 (Hg s 38% and Br p 37%) | 0.0002, 0.0000, 0.1117 | 0.0001 | 0.0000 | 0.0599 | allowed |
| 2.313 | 1 | V1 (Br p 62%, Mn d 22% and Pb s 11%) | C1 (Br p 40% and Hg s 37%) | 0.0303, 0.0095, 0.6912 | 0.0184 | 0.0058 | 0.4196 | allowed |
| 2.418 | 2 | V2 (Br p 65% and Mn d 26%) | C1 (Hg s 38% and Br p 37%) | 0.0024, 0.0004, 0.6838 | 0.0015 | 0.0002 | 0.4340 | allowed |
| 2.461 | 1 | V2 (Br p 62%, Mn d 18% and Pb s 12%) | C1 (Br p 40% and Hg s 37%) | 0.0127, 0.4756, 0.0003 | 0.0082 | 0.3072 | 0.0002 | allowed |
| 2.526 | 2 | V3 (Br p 72% and Pb s 20%) | C1 (Hg s 38% and Br p 37%) | 0.0001, 0.0874, 0.0173 | 0.0001 | 0.0579 | 0.0115 | allowed |
| 2.653 | 1 | V3 (Br p 73% and Pb s 15%) | C1 (Br p 40% and Hg s 37%) | 0.0017, 0.0485, 0.0924 | 0.0012 | 0.0337 | 0.0643 | allowed |
| 2.720 | 1 | V4 (Br p 71% and Mn d 14%) | C1 (Br p 40% and Hg s 37%) | 0.0012, 0.2617, 0.1747 | 0.0008 | 0.1868 | 0.1247 | allowed |
| 2.761 | 2 | V4 (Br p 99%) | C1 (Hg s 38% and Br p 37%) | 0.0009, 0.0002, 0.0014 | 0.0006 | 0.0001 | 0.0010 | weak |
| 2.830 | 2 | V5 (Br p 95%) | C1 (Hg s 38% and Br p 37%) | 0.0003, 0.0356, 0.0302 | 0.0002 | 0.0264 | 0.0224 | weak |
| 2.847 | 2 | V6 (Br p 76% and Mn d 14%) | C1 (Hg s 38% and Br p 37%) | 0.0000, 0.0270, 0.2434 | 0.0000 | 0.0202 | 0.1819 | allowed |
| 2.860 | 1 | V5 (Br p 99%) | C1 (Br p 40% and Hg s 37%) | 0.0023, 0.0019, 0.0008 | 0.0017 | 0.0014 | 0.0006 | weak |
| 2.873 | 2 | V7 (Br p 87%) | C1 (Hg s 38% and Br p 37%) | 0.0010, 0.0149, 0.0487 | 0.0008 | 0.0112 | 0.0367 | weak |

At (0, 0.5, 0.5):

| ΔE (eV) | Spin | From | To | r² along x, y, z (Å²) | f along x | f along y | f along z | Kind |
| --- | --- | --- | --- | --- | --- | --- | --- | --- |
| 2.136 | 1 | V1 (Br p 62% and Mn d 23%) | C1 (Br p 37% and Hg s 37%) | 0.0517, 0.9784, 0.1818 | 0.0290 | 0.5485 | 0.1019 | allowed |
| 2.143 | 2 | V1 (Br p 60%, Mn d 24% and Pb s 12%) | C1 (Hg s 38% and Br p 37%) | 0.0002, 0.1058, 0.0025 | 0.0001 | 0.0595 | 0.0014 | allowed |
| 2.267 | 2 | V2 (Br p 65%, Mn d 17% and Pb s 15%) | C1 (Hg s 38% and Br p 37%) | 0.0003, 0.1411, 0.7482 | 0.0001 | 0.0840 | 0.4451 | allowed |
| 2.306 | 1 | V2 (Br p 63%, Mn d 21% and Pb s 11%) | C1 (Br p 37% and Hg s 37%) | 0.0018, 0.7625, 0.9276 | 0.0011 | 0.4616 | 0.5615 | allowed |
| 2.447 | 1 | V3 (Br p 68% and Pb s 18%) | C1 (Br p 37% and Hg s 37%) | 0.0039, 0.0433, 0.0234 | 0.0025 | 0.0278 | 0.0150 | weak |
| 2.516 | 2 | V3 (Br p 71%, Pb s 13% and Mn d 12%) | C1 (Hg s 38% and Br p 37%) | 0.0039, 0.2582, 0.2732 | 0.0026 | 0.1705 | 0.1804 | allowed |
| 2.651 | 1 | V4 (Br p 85%) | C1 (Br p 37% and Hg s 37%) | 0.0003, 0.0664, 0.1764 | 0.0002 | 0.0462 | 0.1227 | allowed |
| 2.655 | 2 | V4 (Br p 76% and Pb s 10%) | C1 (Hg s 38% and Br p 37%) | 0.0011, 0.0914, 0.0323 | 0.0008 | 0.0637 | 0.0225 | allowed |
| 2.717 | 2 | V5 (Br p 99%) | C1 (Hg s 38% and Br p 37%) | 0.0012, 0.0000, 0.0003 | 0.0009 | 0.0000 | 0.0002 | forbidden |
| 2.718 | 1 | V5 (Br p 99%) | C1 (Br p 37% and Hg s 37%) | 0.0042, 0.0003, 0.0004 | 0.0030 | 0.0002 | 0.0003 | weak |
| 2.743 | 2 | V6 (Br p 90%) | C1 (Hg s 38% and Br p 37%) | 0.0006, 0.0043, 0.1930 | 0.0004 | 0.0031 | 0.1389 | allowed |
| 2.748 | 1 | V6 (Br p 81% and Mn d 11%) | C1 (Br p 37% and Hg s 37%) | 0.0001, 0.0119, 0.0004 | 0.0001 | 0.0086 | 0.0003 | weak |

At Γ:

| ΔE (eV) | Spin | From | To | r² along x, y, z (Å²) | f along x | f along y | f along z | Kind |
| --- | --- | --- | --- | --- | --- | --- | --- | --- |
| 2.071 | 2 | V1 (Br p 59%, Mn d 20% and Pb s 17%) | C1 (Br p 37% and Hg s 37%) | 0.0000, 0.0624, 0.1418 | 0.0000 | 0.0339 | 0.0770 | allowed |
| 2.337 | 2 | V2 (Br p 65%, Mn d 16% and Pb s 12%) | C1 (Br p 37% and Hg s 37%) | 0.0009, 0.0699, 0.0323 | 0.0006 | 0.0429 | 0.0198 | weak |
| 2.409 | 1 | V1 (Br p 62%, Mn d 21% and Pb s 11%) | C1 (Br p 40% and Hg s 37%) | 0.0085, 0.1263, 0.3756 | 0.0054 | 0.0799 | 0.2375 | allowed |
| 2.503 | 1 | V2 (Br p 62%, Mn d 16% and Pb s 15%) | C1 (Br p 40% and Hg s 37%) | 0.0135, 0.3343, 0.0271 | 0.0088 | 0.2196 | 0.0178 | allowed |
| 2.578 | 1 | V3 (Br p 64%, Mn d 16% and Pb s 14%) | C1 (Br p 40% and Hg s 37%) | 0.0122, 0.1243, 0.0027 | 0.0082 | 0.0841 | 0.0018 | allowed |
| 2.646 | 2 | V3 (Br p 71%, Pb s 12% and Mn d 11%) | C1 (Br p 37% and Hg s 37%) | 0.0001, 0.0532, 0.1609 | 0.0001 | 0.0370 | 0.1117 | allowed |
| 2.819 | 2 | V4 (Br p 83%) | C1 (Br p 37% and Hg s 37%) | 0.0019, 0.0002, 0.0068 | 0.0014 | 0.0001 | 0.0050 | weak |
| 2.891 | 1 | V4 (Br p 89%) | C1 (Br p 40% and Hg s 37%) | 0.0000, 0.0518, 0.0032 | 0.0000 | 0.0393 | 0.0024 | weak |
| 2.900 | 2 | V5 (Br p 98%) | C1 (Br p 37% and Hg s 37%) | 0.0023, 0.0012, 0.0049 | 0.0018 | 0.0009 | 0.0037 | weak |
| 2.921 | 2 | V6 (Br p 97%) | C1 (Br p 37% and Hg s 37%) | 0.0087, 0.0003, 0.0064 | 0.0067 | 0.0002 | 0.0049 | weak |
| 2.929 | 2 | V7 (Br p 94%) | C1 (Br p 37% and Hg s 37%) | 0.0002, 0.0629, 0.0304 | 0.0002 | 0.0483 | 0.0234 | weak |
| 2.944 | 2 | V8 (Br p 92%) | C1 (Br p 37% and Hg s 37%) | 0.0028, 0.0905, 0.0195 | 0.0022 | 0.0699 | 0.0151 | allowed |

The lowest transition, at (0, 0, 0.5), goes from Br p 60%, Mn d 20% and Pb s 17% to Hg s 38% and Br p 37%. It is allowed, with f = 0.060 along z.

#### The spectrum

These are rows of VASP's imaginary part, every 0.1 eV and then every 0.5, on the 3×2×2 mesh, from just under the gap, before any shift.

```
  frequency dependent IMAGINARY DIELECTRIC FUNCTION (independent particle, no local field effects) density-density
     E(ev)      X         Y         Z
    1.800000    0.000000    0.000010    0.000072
    1.900000    0.000074    0.001499    0.004274
    2.000000    0.003163    0.045994    0.047244
    2.100000    0.034427    0.315416    0.178227
    2.200000    0.251620    0.838777    0.525905
    2.300000    0.721639    1.069308    0.979757
    2.400000    0.860932    0.678953    0.751981
    2.500000    0.587334    0.644587    0.502144
    2.600000    0.244333    0.470188    0.508377
    2.700000    0.147181    0.322859    0.410825
    2.800000    0.099865    0.400410    0.511138
    2.900000    0.232877    0.590317    0.659126
    3.000000    0.645896    0.550488    0.692275
    3.100000    0.675232    0.535442    0.708713
    3.200000    0.314463    0.521619    0.610494
    3.300000    0.183430    0.432968    0.544217
    3.400000    0.195829    0.418943    0.381989
    3.500000    0.256213    0.605747    0.325029
    3.600000    0.248921    0.889569    0.281995
    3.700000    0.265573    0.861412    0.243183
    3.800000    0.726598    0.913749    0.349977
    3.900000    1.350581    1.158718    0.846364
    4.000000    1.503752    1.952411    1.466939
    4.100000    1.297087    2.339411    1.652040
    4.200000    1.133659    1.943524    2.135369
    4.300000    1.190757    2.041142    3.009247
    4.400000    1.611582    2.357804    3.470175
    4.500000    2.476847    2.509048    4.025078
    4.600000    2.818727    3.747144    4.672402
    4.700000    2.698418    4.377388    4.024075
    4.800000    2.347124    3.903005    3.242718
    4.900000    2.107167    3.357495    2.990170
    5.000000    2.347999    3.468786    2.831982
    5.100000    2.568066    3.801563    2.859327
    5.200000    3.058475    3.511199    2.854868
    5.300000    3.025234    3.277597    2.701480
    5.400000    2.796422    2.988757    2.745837
    5.500000    3.120706    2.698224    2.919147
    5.600000    4.057214    2.606054    2.866389
    5.700000    4.495900    2.414964    2.730598
    5.800000    3.459541    2.232257    2.348000
    5.900000    2.732573    2.078360    2.078150
    6.000000    3.046145    2.034960    1.975156
    6.100000    3.237621    2.142465    1.927157
    6.200000    2.990376    2.168246    2.028979
    6.300000    2.615454    2.207420    2.022698
    6.400000    2.690304    2.348717    2.049928
    6.500000    2.805317    2.531525    2.330503
    6.600000    2.691292    2.522691    2.344930
    6.700000    2.855969    2.586781    2.419788
    6.800000    2.789409    2.688173    2.557074
    6.900000    2.734160    2.760286    2.665245
    7.000000    3.081238    2.892180    2.765111
    7.100000    3.389209    3.153084    3.062644
    7.200000    3.553154    3.441896    3.294465
    7.300000    3.584973    3.602458    3.355330
    7.400000    3.399271    3.506695    3.423677
    7.500000    3.295706    3.419159    3.365513
    7.600000    3.357192    3.628434    3.396412
    7.700000    3.363110    3.674362    3.686270
    7.800000    3.411000    3.616921    3.823063
    7.900000    3.456024    3.598709    3.866459
    8.000000    3.469692    3.622105    3.775364
    8.100000    3.450409    3.513687    3.666873
    8.200000    3.495300    3.288026    3.372386
    8.300000    3.357595    3.216836    3.201297
    8.400000    3.279547    3.191854    3.294149
    8.500000    3.278125    3.058951    3.264214
    8.600000    3.239797    3.031350    3.152384
    8.700000    3.004013    3.017736    3.054944
    8.800000    2.907120    2.937969    2.963047
    8.900000    2.950755    2.911736    2.843006
    9.000000    2.937083    2.840976    2.778783
    9.100000    2.853707    2.894633    2.889208
    9.200000    2.774280    2.881182    2.878171
    9.300000    2.836441    2.774386    2.763652
    9.400000    2.985038    2.716972    2.759826
    9.500000    3.030451    2.639745    2.824810
    9.600000    2.969447    2.588371    2.721810
    9.700000    2.891729    2.536115    2.551608
    9.800000    2.784385    2.445251    2.439538
    9.900000    2.723450    2.360358    2.448135
   10.000000    2.772862    2.358958    2.483473
   10.100000    2.890767    2.372260    2.482948
   10.200000    2.956954    2.398345    2.559157
   10.300000    2.863029    2.440256    2.611994
   10.400000    2.731288    2.518528    2.551026
   10.500000    2.668933    2.564164    2.506116
   10.600000    2.636580    2.548871    2.462987
   10.700000    2.544925    2.533015    2.424821
   10.800000    2.440843    2.542654    2.464764
   10.900000    2.502633    2.535305    2.538442
   11.000000    2.615189    2.514072    2.507391
   11.100000    2.528016    2.535493    2.429936
   11.200000    2.384367    2.503292    2.330964
   11.300000    2.304274    2.461078    2.274117
   11.400000    2.254879    2.491310    2.318897
   11.500000    2.169988    2.376228    2.348097
   11.600000    2.081084    2.197579    2.098514
   11.700000    1.992548    2.046998    1.982520
   11.800000    1.952624    2.001769    2.044340
   11.900000    2.041139    1.979901    2.046040
   12.000000    2.017022    1.936048    1.905140
   12.500000    1.658912    1.877181    1.883548
   13.000000    1.795119    2.439009    2.232195
   13.500000    2.016853    2.393656    2.446100
   14.000000    2.667564    2.491120    2.450973
   14.500000    2.243210    2.224268    2.276959
   15.000000    2.387743    2.091545    2.213972
   15.500000    2.138527    1.971990    1.985056
   16.000000    1.234781    1.325233    1.271057
   16.500000    1.075453    1.030839    0.977511
   17.000000    0.876849    0.878121    0.896941
   17.500000    0.756720    0.873307    0.850566
   18.000000    0.726949    0.787074    0.759434
   18.500000    0.668869    0.686584    0.706719
   19.000000    0.582075    0.592558    0.590659
   19.500000    0.566150    0.558117    0.565592
   20.000000    0.518902    0.554477    0.564698
   20.500000    0.563116    0.574931    0.568048
   21.000000    0.457168    0.449431    0.463328
   21.500000    0.426568    0.418240    0.423754
   22.000000    0.519918    0.506498    0.489908
   22.500000    0.495721    0.495839    0.506989
```

Every transition under 30 eV was moved up by the 0.574 eV that brings the gap to HSE06's, with its dipole kept, and ε₁ was found again. That takes the mean static permittivity from 3.77 to 3.55, with principal values from 3.49 to 3.61.

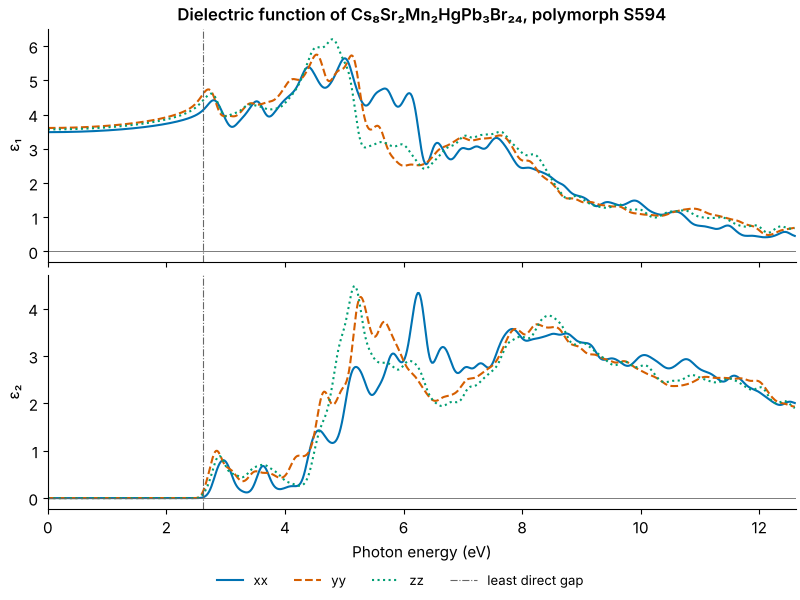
The real (top) and imaginary (bottom) diagonal parts of the dielectric tensor from independent transitions in r²SCAN+rVV10+U, moved up by 0.57 eV to HSE06's gap, smoothed by 0.05 eV.

The table gives the tensor that results, in the axes above, each value as a mean over 0.02 eV. The complex index is n + ik = √ε, the absorption coefficient is α = 4πk/λ, and the reflectance face on is |(√ε − 1)/(√ε + 1)|². In the table n, k and α are those of the mean of the tensor's diagonal, and R is the mean over its three principal polarisations.

| Energy (eV) | ε₁ xx | ε₁ yy | ε₁ zz | ε₁ xy | ε₁ xz | ε₁ yz | ε₂ xx | ε₂ yy | ε₂ zz | ε₂ xy | ε₂ xz | ε₂ yz | n | k | α (1/µm) | R (%) |
| --- | --- | --- | --- | --- | --- | --- | --- | --- | --- | --- | --- | --- | --- | --- | --- | --- |
| 0.0 | 3.49 | 3.61 | 3.56 | 0.00 | 0.00 | 0.01 | 0.00 | 0.00 | 0.00 | 0.00 | 0.00 | 0.00 | 1.885 | 0.000 | 0.00 | 9.4 |
| 0.5 | 3.50 | 3.62 | 3.58 | 0.00 | 0.00 | 0.01 | 0.00 | 0.00 | 0.00 | 0.00 | 0.00 | 0.00 | 1.889 | 0.000 | 0.00 | 9.5 |
| 1.0 | 3.54 | 3.67 | 3.62 | 0.00 | 0.00 | 0.01 | 0.00 | 0.00 | 0.00 | 0.00 | 0.00 | 0.00 | 1.900 | 0.000 | 0.00 | 9.6 |
| 1.5 | 3.61 | 3.76 | 3.71 | -0.01 | 0.00 | 0.01 | 0.00 | 0.00 | 0.00 | 0.00 | 0.00 | 0.00 | 1.922 | 0.000 | 0.00 | 10.0 |
| 1.7 | 3.65 | 3.81 | 3.76 | -0.01 | 0.00 | 0.01 | 0.00 | 0.00 | 0.00 | 0.00 | 0.00 | 0.00 | 1.934 | 0.000 | 0.00 | 10.1 |
| 1.8 | 3.67 | 3.84 | 3.79 | -0.01 | 0.00 | 0.01 | 0.00 | 0.00 | 0.00 | 0.00 | 0.00 | 0.00 | 1.941 | 0.000 | 0.00 | 10.2 |
| 1.9 | 3.70 | 3.88 | 3.82 | -0.01 | 0.00 | 0.01 | 0.00 | 0.00 | 0.00 | 0.00 | 0.00 | 0.00 | 1.949 | 0.000 | 0.00 | 10.4 |
| 2.0 | 3.73 | 3.92 | 3.86 | -0.01 | 0.00 | 0.01 | 0.00 | 0.00 | 0.00 | 0.00 | 0.00 | 0.00 | 1.959 | 0.000 | 0.00 | 10.5 |
| 2.1 | 3.76 | 3.97 | 3.90 | -0.01 | 0.00 | 0.01 | 0.00 | 0.00 | 0.00 | 0.00 | 0.00 | 0.00 | 1.969 | 0.000 | 0.00 | 10.7 |
| 2.2 | 3.80 | 4.02 | 3.95 | -0.01 | 0.00 | 0.01 | 0.00 | 0.00 | 0.00 | 0.00 | 0.00 | 0.00 | 1.981 | 0.000 | 0.00 | 10.8 |
| 2.3 | 3.85 | 4.09 | 4.01 | -0.02 | -0.01 | 0.01 | 0.00 | 0.00 | 0.00 | 0.00 | 0.00 | 0.00 | 1.996 | 0.000 | 0.00 | 11.0 |
| 2.4 | 3.91 | 4.18 | 4.09 | -0.02 | -0.01 | 0.01 | 0.00 | 0.00 | 0.00 | 0.00 | 0.00 | 0.00 | 2.015 | 0.000 | 0.00 | 11.3 |
| 2.5 | 3.98 | 4.32 | 4.21 | -0.04 | -0.01 | 0.02 | 0.00 | 0.00 | 0.00 | 0.00 | 0.00 | 0.00 | 2.041 | 0.000 | 0.00 | 11.7 |
| 2.6 | 4.09 | 4.56 | 4.37 | -0.06 | -0.02 | 0.05 | 0.00 | 0.00 | 0.00 | 0.00 | 0.00 | 0.00 | 2.083 | 0.000 | 0.00 | 12.3 |
| 2.7 | 4.28 | 4.79 | 4.58 | -0.08 | -0.02 | -0.06 | 0.06 | 0.44 | 0.24 | -0.08 | -0.02 | 0.14 | 2.133 | 0.058 | 1.58 | 13.1 |
| 2.8 | 4.48 | 4.59 | 4.64 | 0.01 | -0.02 | -0.19 | 0.38 | 1.00 | 0.68 | -0.17 | -0.04 | -0.01 | 2.144 | 0.161 | 4.57 | 13.5 |
| 2.9 | 4.25 | 3.97 | 4.17 | 0.15 | 0.05 | -0.09 | 0.78 | 0.96 | 0.97 | -0.07 | -0.05 | -0.15 | 2.043 | 0.221 | 6.50 | 12.2 |
| 3.0 | 3.84 | 3.97 | 3.90 | 0.08 | 0.04 | 0.02 | 0.82 | 0.64 | 0.65 | 0.05 | 0.01 | -0.15 | 1.983 | 0.177 | 5.40 | 11.2 |
| 3.1 | 3.58 | 3.94 | 4.03 | 0.01 | 0.04 | 0.10 | 0.49 | 0.61 | 0.51 | 0.04 | 0.03 | -0.08 | 1.968 | 0.136 | 4.28 | 10.8 |
| 3.2 | 3.75 | 3.96 | 4.05 | -0.01 | -0.02 | 0.06 | 0.20 | 0.42 | 0.48 | 0.03 | 0.04 | 0.05 | 1.982 | 0.093 | 3.00 | 10.9 |
| 3.3 | 3.93 | 4.17 | 4.20 | -0.04 | -0.03 | -0.08 | 0.13 | 0.33 | 0.42 | 0.00 | 0.00 | 0.01 | 2.026 | 0.072 | 2.42 | 11.6 |
| 3.4 | 4.16 | 4.35 | 4.32 | -0.02 | -0.01 | -0.08 | 0.11 | 0.46 | 0.57 | -0.04 | -0.03 | -0.14 | 2.070 | 0.091 | 3.15 | 12.3 |
| 3.5 | 4.42 | 4.30 | 4.26 | 0.02 | 0.03 | 0.05 | 0.32 | 0.59 | 0.66 | -0.03 | -0.01 | -0.19 | 2.084 | 0.126 | 4.47 | 12.5 |
| 3.6 | 4.30 | 4.29 | 4.23 | 0.00 | 0.02 | 0.15 | 0.73 | 0.53 | 0.71 | -0.01 | 0.03 | -0.15 | 2.074 | 0.158 | 5.75 | 12.4 |
| 3.7 | 3.90 | 4.37 | 4.14 | 0.01 | -0.02 | 0.22 | 0.59 | 0.54 | 0.69 | -0.03 | 0.01 | -0.07 | 2.039 | 0.148 | 5.57 | 11.9 |
| 3.8 | 4.00 | 4.39 | 4.16 | 0.01 | 0.00 | 0.19 | 0.25 | 0.50 | 0.59 | -0.01 | -0.01 | 0.04 | 2.049 | 0.109 | 4.20 | 11.9 |
| 3.9 | 4.24 | 4.55 | 4.18 | 0.00 | 0.01 | 0.14 | 0.18 | 0.42 | 0.51 | -0.01 | 0.01 | 0.07 | 2.081 | 0.088 | 3.50 | 12.4 |
| 4.0 | 4.44 | 4.81 | 4.32 | -0.02 | -0.02 | 0.09 | 0.21 | 0.44 | 0.36 | -0.01 | 0.02 | 0.08 | 2.129 | 0.079 | 3.21 | 13.1 |
| 4.1 | 4.58 | 5.06 | 4.53 | -0.04 | -0.02 | 0.10 | 0.26 | 0.69 | 0.32 | -0.03 | -0.01 | 0.08 | 2.175 | 0.097 | 4.02 | 13.8 |
| 4.2 | 4.78 | 5.00 | 4.76 | -0.01 | -0.01 | 0.06 | 0.24 | 0.93 | 0.27 | -0.11 | -0.02 | 0.14 | 2.204 | 0.109 | 4.63 | 14.3 |
| 4.3 | 5.20 | 5.06 | 5.12 | 0.07 | 0.00 | -0.03 | 0.35 | 0.86 | 0.25 | -0.06 | -0.02 | 0.13 | 2.267 | 0.108 | 4.69 | 15.2 |
| 4.4 | 5.46 | 5.36 | 5.62 | 0.02 | 0.00 | -0.14 | 0.94 | 0.94 | 0.44 | -0.02 | -0.02 | 0.03 | 2.347 | 0.165 | 7.34 | 16.4 |
| 4.5 | 5.18 | 5.78 | 6.00 | 0.00 | 0.03 | -0.01 | 1.39 | 1.31 | 1.02 | -0.06 | -0.03 | -0.21 | 2.392 | 0.259 | 11.83 | 17.3 |
| 4.6 | 4.84 | 5.67 | 5.93 | -0.01 | 0.04 | 0.21 | 1.46 | 2.17 | 1.52 | -0.12 | 0.00 | -0.05 | 2.369 | 0.362 | 16.89 | 17.5 |
| 4.7 | 4.75 | 4.95 | 6.02 | 0.09 | 0.04 | 0.12 | 1.24 | 2.27 | 1.75 | -0.18 | 0.02 | 0.06 | 2.320 | 0.378 | 18.01 | 16.9 |
| 4.8 | 4.98 | 5.03 | 6.27 | 0.18 | 0.02 | 0.07 | 1.14 | 1.89 | 2.36 | -0.16 | 0.03 | 0.04 | 2.360 | 0.381 | 18.52 | 17.4 |
| 4.9 | 5.37 | 5.33 | 5.98 | 0.27 | 0.04 | 0.07 | 1.25 | 2.15 | 3.21 | -0.10 | 0.05 | -0.05 | 2.402 | 0.458 | 22.76 | 18.5 |
| 5.0 | 5.73 | 5.29 | 5.52 | 0.35 | -0.04 | 0.28 | 1.82 | 2.36 | 3.53 | 0.03 | 0.10 | -0.11 | 2.408 | 0.534 | 27.04 | 19.2 |
| 5.1 | 5.42 | 5.81 | 5.16 | 0.29 | -0.09 | 0.55 | 2.63 | 2.69 | 4.26 | 0.21 | 0.01 | 0.22 | 2.428 | 0.658 | 34.01 | 20.4 |
| 5.2 | 4.77 | 5.51 | 3.88 | 0.15 | -0.02 | 0.21 | 2.81 | 4.05 | 4.61 | 0.28 | -0.02 | 0.75 | 2.323 | 0.823 | 43.36 | 20.8 |
| 5.3 | 4.32 | 4.19 | 2.97 | 0.02 | 0.00 | -0.37 | 2.64 | 4.32 | 3.74 | 0.26 | 0.02 | 0.56 | 2.129 | 0.838 | 45.03 | 19.1 |
| 5.4 | 4.22 | 3.53 | 3.08 | -0.05 | -0.07 | -0.44 | 2.24 | 3.75 | 3.17 | 0.19 | 0.02 | 0.16 | 2.042 | 0.748 | 40.92 | 17.1 |
| 5.5 | 4.58 | 3.61 | 3.11 | -0.05 | -0.04 | -0.29 | 2.15 | 3.31 | 2.93 | 0.14 | -0.04 | -0.03 | 2.056 | 0.680 | 37.92 | 16.5 |
| 5.6 | 4.69 | 3.72 | 3.21 | -0.08 | -0.03 | -0.16 | 2.40 | 3.60 | 2.85 | 0.12 | -0.04 | -0.06 | 2.091 | 0.706 | 40.05 | 17.1 |
| 5.7 | 4.82 | 3.11 | 3.18 | -0.05 | 0.02 | -0.12 | 2.67 | 3.77 | 2.86 | 0.06 | -0.02 | -0.02 | 2.066 | 0.751 | 43.38 | 17.5 |
| 5.8 | 4.50 | 2.77 | 3.06 | -0.05 | -0.04 | -0.08 | 3.13 | 3.43 | 2.81 | 0.09 | 0.02 | -0.04 | 2.012 | 0.776 | 45.61 | 17.0 |
| 5.9 | 4.15 | 2.59 | 3.08 | -0.09 | -0.06 | -0.05 | 2.94 | 3.20 | 2.68 | 0.02 | -0.05 | 0.03 | 1.959 | 0.750 | 44.85 | 16.1 |
| 6.0 | 4.40 | 2.48 | 3.16 | 0.03 | -0.03 | -0.15 | 2.81 | 2.89 | 2.80 | -0.02 | -0.08 | 0.03 | 1.966 | 0.720 | 43.81 | 15.9 |
| 6.1 | 4.72 | 2.55 | 2.92 | 0.07 | 0.01 | -0.13 | 3.33 | 2.68 | 2.92 | 0.12 | -0.08 | -0.09 | 1.990 | 0.748 | 46.26 | 16.3 |
| 6.2 | 4.25 | 2.52 | 2.69 | -0.06 | 0.06 | -0.06 | 4.30 | 2.57 | 2.84 | 0.14 | -0.06 | -0.07 | 1.959 | 0.826 | 51.92 | 16.7 |
| 6.3 | 2.87 | 2.52 | 2.44 | -0.07 | 0.04 | -0.08 | 4.33 | 2.37 | 2.66 | 0.06 | -0.02 | -0.06 | 1.827 | 0.854 | 54.55 | 16.0 |
| 6.4 | 2.41 | 2.60 | 2.41 | -0.04 | 0.06 | -0.06 | 3.13 | 2.18 | 2.25 | 0.05 | -0.03 | -0.12 | 1.733 | 0.728 | 47.20 | 13.4 |
| 6.5 | 3.10 | 2.78 | 2.61 | -0.03 | 0.06 | 0.00 | 2.76 | 2.04 | 2.05 | 0.08 | 0.02 | -0.11 | 1.799 | 0.635 | 41.81 | 12.6 |
| 6.6 | 3.20 | 3.00 | 2.78 | -0.07 | 0.02 | 0.03 | 3.15 | 2.07 | 1.95 | 0.11 | 0.05 | -0.12 | 1.847 | 0.647 | 43.28 | 13.3 |
| 6.7 | 2.85 | 3.06 | 3.00 | -0.12 | -0.03 | 0.12 | 3.21 | 2.15 | 1.95 | 0.08 | 0.02 | -0.10 | 1.845 | 0.660 | 44.85 | 13.6 |
| 6.8 | 2.63 | 3.15 | 3.08 | -0.12 | -0.02 | 0.13 | 2.87 | 2.17 | 2.05 | 0.02 | -0.04 | 0.03 | 1.836 | 0.644 | 44.36 | 13.3 |
| 6.9 | 2.86 | 3.26 | 3.15 | -0.08 | 0.05 | 0.07 | 2.58 | 2.23 | 2.00 | 0.02 | -0.05 | 0.05 | 1.861 | 0.610 | 42.67 | 13.1 |
| 7.0 | 3.07 | 3.35 | 3.40 | -0.12 | 0.09 | 0.06 | 2.74 | 2.42 | 2.11 | 0.04 | 0.02 | 0.09 | 1.916 | 0.633 | 44.89 | 14.0 |
| 7.1 | 2.95 | 3.24 | 3.35 | -0.13 | 0.03 | -0.02 | 2.76 | 2.53 | 2.37 | 0.00 | 0.10 | 0.11 | 1.905 | 0.671 | 48.26 | 14.3 |
| 7.2 | 3.09 | 3.25 | 3.32 | -0.16 | -0.10 | -0.05 | 2.73 | 2.53 | 2.34 | -0.01 | 0.06 | 0.04 | 1.913 | 0.662 | 48.34 | 14.3 |
| 7.3 | 3.03 | 3.30 | 3.41 | -0.14 | -0.08 | -0.02 | 2.89 | 2.61 | 2.46 | -0.11 | -0.07 | 0.03 | 1.929 | 0.688 | 50.94 | 14.8 |
| 7.4 | 2.99 | 3.30 | 3.41 | -0.08 | 0.00 | -0.02 | 2.74 | 2.71 | 2.58 | -0.10 | -0.07 | 0.05 | 1.928 | 0.694 | 52.05 | 14.8 |
| 7.5 | 3.28 | 3.32 | 3.42 | -0.08 | 0.03 | -0.05 | 2.80 | 2.79 | 2.69 | -0.14 | -0.05 | 0.07 | 1.959 | 0.704 | 53.48 | 15.3 |
| 7.6 | 3.33 | 3.40 | 3.50 | 0.02 | 0.04 | -0.13 | 3.18 | 2.95 | 2.81 | -0.17 | -0.02 | 0.05 | 1.993 | 0.748 | 57.62 | 16.3 |
| 7.7 | 3.12 | 3.37 | 3.47 | 0.08 | 0.02 | -0.14 | 3.44 | 3.23 | 3.16 | -0.10 | -0.05 | -0.08 | 1.998 | 0.819 | 63.94 | 17.3 |
| 7.8 | 2.86 | 3.17 | 3.20 | 0.08 | 0.10 | -0.01 | 3.58 | 3.50 | 3.32 | -0.05 | -0.03 | -0.14 | 1.964 | 0.883 | 69.78 | 17.9 |
| 7.9 | 2.54 | 2.84 | 3.06 | 0.09 | 0.08 | 0.05 | 3.55 | 3.60 | 3.38 | -0.02 | 0.04 | -0.05 | 1.912 | 0.917 | 73.45 | 18.0 |
| 8.0 | 2.41 | 2.62 | 2.87 | 0.08 | 0.06 | 0.04 | 3.35 | 3.46 | 3.42 | 0.04 | 0.06 | 0.00 | 1.864 | 0.916 | 74.26 | 17.6 |
| 8.1 | 2.47 | 2.68 | 2.79 | 0.01 | 0.02 | -0.02 | 3.31 | 3.46 | 3.34 | 0.07 | 0.10 | 0.03 | 1.862 | 0.905 | 74.32 | 17.3 |
| 8.2 | 2.40 | 2.53 | 2.87 | -0.02 | -0.05 | -0.03 | 3.36 | 3.68 | 3.46 | 0.04 | 0.07 | -0.03 | 1.866 | 0.938 | 77.98 | 17.9 |
| 8.3 | 2.34 | 2.26 | 2.70 | -0.02 | -0.06 | 0.00 | 3.38 | 3.66 | 3.74 | 0.03 | 0.02 | -0.01 | 1.840 | 0.976 | 82.13 | 18.4 |
| 8.4 | 2.26 | 2.12 | 2.41 | -0.04 | -0.02 | -0.05 | 3.42 | 3.60 | 3.85 | 0.03 | -0.03 | -0.03 | 1.807 | 1.001 | 85.25 | 18.6 |
| 8.5 | 2.17 | 2.01 | 2.09 | -0.06 | 0.01 | 0.01 | 3.48 | 3.60 | 3.85 | -0.02 | 0.01 | -0.12 | 1.773 | 1.027 | 88.49 | 18.9 |
| 8.6 | 2.01 | 1.80 | 1.84 | -0.02 | -0.02 | 0.12 | 3.45 | 3.62 | 3.74 | -0.03 | 0.00 | -0.05 | 1.725 | 1.044 | 91.04 | 19.0 |
| 8.7 | 1.96 | 1.57 | 1.60 | -0.01 | 0.01 | 0.10 | 3.46 | 3.45 | 3.60 | -0.03 | 0.00 | 0.05 | 1.674 | 1.047 | 92.35 | 18.9 |
| 8.8 | 1.75 | 1.55 | 1.52 | -0.02 | 0.00 | 0.02 | 3.47 | 3.25 | 3.29 | -0.03 | 0.02 | 0.08 | 1.629 | 1.025 | 91.42 | 18.2 |
| 8.9 | 1.64 | 1.55 | 1.65 | 0.02 | -0.03 | -0.01 | 3.33 | 3.22 | 3.22 | -0.06 | 0.01 | 0.04 | 1.620 | 1.006 | 90.73 | 17.7 |
| 9.0 | 1.61 | 1.44 | 1.57 | 0.07 | -0.01 | -0.01 | 3.28 | 3.16 | 3.31 | 0.00 | -0.03 | 0.04 | 1.603 | 1.014 | 92.48 | 17.8 |
| 9.1 | 1.52 | 1.44 | 1.43 | 0.00 | 0.04 | -0.05 | 3.28 | 3.03 | 3.23 | 0.06 | 0.00 | 0.02 | 1.575 | 1.009 | 93.10 | 17.6 |
| 9.2 | 1.34 | 1.44 | 1.35 | -0.05 | 0.01 | -0.03 | 3.20 | 3.04 | 3.13 | 0.01 | 0.04 | -0.06 | 1.548 | 1.009 | 94.07 | 17.5 |
| 9.3 | 1.32 | 1.36 | 1.31 | -0.04 | -0.05 | 0.06 | 2.94 | 2.99 | 3.03 | -0.05 | 0.03 | -0.04 | 1.517 | 0.986 | 92.90 | 17.0 |
| 9.4 | 1.45 | 1.35 | 1.27 | 0.01 | -0.03 | 0.04 | 2.91 | 2.92 | 2.93 | -0.05 | -0.05 | 0.03 | 1.513 | 0.965 | 91.96 | 16.5 |
| 9.5 | 1.43 | 1.31 | 1.29 | 0.03 | 0.03 | 0.02 | 2.96 | 2.90 | 2.82 | -0.03 | -0.02 | 0.03 | 1.506 | 0.961 | 92.49 | 16.4 |
| 9.6 | 1.36 | 1.33 | 1.38 | 0.04 | 0.02 | 0.01 | 2.92 | 2.84 | 2.79 | -0.03 | 0.01 | 0.03 | 1.503 | 0.949 | 92.38 | 16.1 |
| 9.7 | 1.34 | 1.28 | 1.35 | 0.08 | 0.00 | 0.00 | 2.82 | 2.90 | 2.91 | 0.02 | 0.01 | 0.02 | 1.499 | 0.960 | 94.35 | 16.3 |
| 9.8 | 1.44 | 1.16 | 1.21 | 0.03 | 0.00 | 0.01 | 2.77 | 2.86 | 2.85 | 0.08 | 0.00 | 0.03 | 1.478 | 0.956 | 94.99 | 16.2 |
| 9.9 | 1.51 | 1.11 | 1.22 | -0.03 | 0.02 | -0.01 | 2.88 | 2.75 | 2.75 | 0.06 | 0.01 | 0.03 | 1.475 | 0.947 | 95.02 | 16.0 |
| 10.0 | 1.41 | 1.09 | 1.24 | -0.05 | 0.00 | -0.01 | 3.01 | 2.70 | 2.79 | 0.02 | 0.04 | 0.04 | 1.474 | 0.961 | 97.38 | 16.3 |
| 10.1 | 1.25 | 1.07 | 1.10 | -0.03 | -0.03 | -0.04 | 3.02 | 2.62 | 2.82 | -0.02 | 0.02 | 0.03 | 1.446 | 0.975 | 99.81 | 16.6 |
| 10.2 | 1.14 | 1.07 | 0.98 | 0.01 | -0.04 | -0.02 | 2.94 | 2.58 | 2.68 | -0.01 | 0.01 | 0.01 | 1.413 | 0.967 | 99.97 | 16.4 |
| 10.3 | 1.08 | 1.04 | 1.00 | 0.00 | -0.04 | -0.03 | 2.87 | 2.51 | 2.51 | 0.02 | -0.04 | 0.00 | 1.390 | 0.945 | 98.67 | 15.8 |
| 10.4 | 1.07 | 1.05 | 1.11 | -0.02 | 0.03 | -0.01 | 2.76 | 2.42 | 2.43 | 0.02 | -0.05 | -0.01 | 1.384 | 0.916 | 96.54 | 15.1 |
| 10.5 | 1.15 | 1.12 | 1.17 | -0.02 | 0.03 | -0.01 | 2.73 | 2.36 | 2.47 | 0.02 | 0.02 | 0.01 | 1.400 | 0.900 | 95.80 | 14.8 |
| 10.6 | 1.18 | 1.17 | 1.17 | -0.03 | -0.02 | -0.01 | 2.80 | 2.36 | 2.48 | 0.01 | -0.01 | -0.01 | 1.410 | 0.903 | 97.05 | 14.8 |
| 10.7 | 1.11 | 1.22 | 1.21 | -0.03 | 0.02 | 0.02 | 2.91 | 2.38 | 2.49 | 0.01 | -0.02 | 0.00 | 1.418 | 0.914 | 99.16 | 15.1 |
| 10.8 | 0.92 | 1.24 | 1.19 | -0.05 | 0.02 | 0.00 | 2.94 | 2.41 | 2.58 | 0.01 | 0.00 | 0.03 | 1.412 | 0.937 | 102.52 | 15.6 |
| 10.9 | 0.78 | 1.26 | 1.07 | -0.04 | 0.01 | -0.03 | 2.83 | 2.46 | 2.60 | -0.01 | 0.01 | 0.02 | 1.389 | 0.946 | 104.55 | 15.9 |
| 11.0 | 0.75 | 1.22 | 1.01 | -0.03 | 0.00 | -0.01 | 2.71 | 2.54 | 2.54 | -0.01 | 0.01 | -0.01 | 1.373 | 0.945 | 105.39 | 15.9 |
| 11.1 | 0.73 | 1.14 | 0.98 | -0.05 | 0.00 | -0.02 | 2.67 | 2.57 | 2.50 | -0.01 | 0.00 | 0.02 | 1.359 | 0.948 | 106.61 | 15.9 |
| 11.2 | 0.68 | 1.08 | 0.97 | -0.06 | 0.00 | -0.03 | 2.62 | 2.54 | 2.45 | -0.04 | 0.01 | -0.02 | 1.342 | 0.945 | 107.28 | 15.9 |
| 11.3 | 0.65 | 1.05 | 0.99 | -0.03 | -0.02 | 0.02 | 2.51 | 2.54 | 2.43 | -0.08 | -0.01 | -0.03 | 1.332 | 0.936 | 107.24 | 15.7 |
| 11.4 | 0.73 | 1.00 | 1.00 | 0.02 | 0.02 | 0.04 | 2.43 | 2.54 | 2.49 | -0.06 | -0.04 | 0.03 | 1.334 | 0.932 | 107.69 | 15.6 |
| 11.5 | 0.78 | 0.95 | 0.90 | 0.01 | 0.05 | -0.01 | 2.55 | 2.53 | 2.54 | -0.02 | 0.00 | 0.06 | 1.334 | 0.951 | 110.83 | 16.0 |
| 11.6 | 0.61 | 0.92 | 0.80 | 0.00 | 0.03 | -0.03 | 2.60 | 2.51 | 2.48 | -0.01 | 0.03 | 0.02 | 1.308 | 0.967 | 113.72 | 16.5 |
| 11.7 | 0.48 | 0.85 | 0.74 | -0.03 | -0.01 | -0.02 | 2.49 | 2.54 | 2.41 | -0.04 | 0.03 | 0.01 | 1.278 | 0.971 | 115.15 | 16.7 |
| 11.8 | 0.45 | 0.77 | 0.72 | 0.01 | 0.00 | -0.02 | 2.35 | 2.49 | 2.31 | -0.06 | 0.01 | 0.02 | 1.249 | 0.955 | 114.21 | 16.4 |
| 11.9 | 0.46 | 0.75 | 0.77 | 0.01 | 0.01 | -0.02 | 2.30 | 2.47 | 2.27 | -0.04 | 0.02 | 0.01 | 1.245 | 0.943 | 113.69 | 16.1 |
| 12.0 | 0.42 | 0.62 | 0.75 | 0.00 | 0.00 | -0.04 | 2.24 | 2.49 | 2.35 | -0.06 | 0.04 | 0.00 | 1.231 | 0.958 | 116.53 | 16.5 |
| 12.1 | 0.41 | 0.48 | 0.54 | 0.04 | -0.04 | 0.00 | 2.15 | 2.33 | 2.29 | -0.07 | 0.04 | -0.02 | 1.180 | 0.956 | 117.21 | 16.7 |
| 12.2 | 0.43 | 0.48 | 0.56 | 0.06 | -0.05 | 0.01 | 2.05 | 2.15 | 2.04 | -0.04 | -0.02 | 0.01 | 1.146 | 0.907 | 112.21 | 15.6 |
| 12.3 | 0.48 | 0.57 | 0.71 | 0.06 | 0.01 | -0.01 | 1.97 | 2.03 | 1.99 | -0.02 | -0.04 | 0.03 | 1.155 | 0.864 | 107.69 | 14.3 |
| 12.4 | 0.58 | 0.64 | 0.74 | 0.06 | 0.03 | -0.03 | 1.96 | 2.00 | 2.06 | -0.01 | 0.00 | 0.02 | 1.177 | 0.854 | 107.38 | 14.0 |
| 12.5 | 0.55 | 0.66 | 0.65 | 0.08 | 0.02 | -0.03 | 2.05 | 1.96 | 2.02 | 0.02 | 0.02 | 0.01 | 1.167 | 0.861 | 109.13 | 14.2 |
| 12.6 | 0.43 | 0.70 | 0.69 | 0.06 | 0.01 | -0.04 | 1.99 | 1.92 | 1.87 | 0.06 | 0.03 | 0.01 | 1.147 | 0.840 | 107.26 | 13.7 |
| 13.0 | 0.65 | 0.90 | 0.94 | 0.01 | -0.01 | -0.03 | 1.68 | 1.88 | 1.88 | 0.00 | 0.00 | 0.00 | 1.188 | 0.764 | 100.61 | 11.6 |
| 13.5 | 0.94 | 1.10 | 1.03 | -0.02 | 0.02 | -0.03 | 1.81 | 2.37 | 2.17 | -0.03 | -0.02 | -0.03 | 1.299 | 0.814 | 111.43 | 12.6 |
| 14.0 | 1.16 | 0.78 | 0.91 | 0.05 | -0.02 | 0.00 | 1.90 | 2.31 | 2.28 | 0.00 | -0.01 | 0.00 | 1.287 | 0.841 | 119.27 | 13.3 |
| 14.5 | 0.70 | 0.41 | 0.42 | 0.03 | 0.01 | -0.03 | 2.65 | 2.47 | 2.46 | 0.03 | -0.02 | -0.04 | 1.243 | 1.017 | 149.45 | 18.1 |
| 15.0 | 0.16 | 0.12 | 0.15 | -0.01 | 0.04 | 0.00 | 2.28 | 2.24 | 2.31 | -0.04 | 0.04 | -0.03 | 1.101 | 1.035 | 157.33 | 19.7 |
| 15.5 | 0.23 | -0.10 | 0.03 | -0.01 | -0.02 | 0.04 | 2.30 | 2.10 | 2.16 | 0.03 | 0.03 | -0.02 | 1.058 | 1.032 | 162.18 | 20.3 |
| 16.0 | -0.80 | -0.50 | -0.72 | 0.00 | -0.03 | -0.01 | 2.38 | 2.05 | 2.18 | -0.01 | -0.05 | 0.01 | 0.903 | 1.221 | 197.94 | 29.3 |
| 16.5 | -0.69 | -0.59 | -0.67 | 0.01 | 0.00 | -0.04 | 1.30 | 1.42 | 1.38 | 0.02 | 0.03 | 0.02 | 0.656 | 1.040 | 173.91 | 31.4 |
| 17.0 | -0.40 | -0.42 | -0.37 | 0.01 | 0.00 | 0.00 | 1.08 | 1.06 | 0.98 | 0.00 | 0.01 | -0.01 | 0.597 | 0.870 | 149.86 | 27.8 |
| 17.5 | -0.32 | -0.24 | -0.21 | 0.00 | 0.01 | 0.02 | 0.90 | 0.89 | 0.90 | 0.00 | 0.00 | -0.01 | 0.582 | 0.771 | 136.68 | 24.8 |
| 18.0 | -0.16 | -0.08 | -0.11 | 0.00 | -0.01 | -0.01 | 0.77 | 0.86 | 0.85 | 0.01 | 0.00 | 0.00 | 0.599 | 0.690 | 125.87 | 21.1 |
| 18.5 | -0.03 | -0.05 | -0.05 | 0.00 | 0.00 | -0.01 | 0.73 | 0.76 | 0.75 | 0.01 | -0.01 | 0.00 | 0.594 | 0.628 | 117.83 | 19.1 |
| 19.0 | -0.04 | -0.07 | -0.04 | 0.00 | 0.01 | -0.01 | 0.70 | 0.70 | 0.73 | 0.00 | 0.00 | 0.00 | 0.574 | 0.618 | 119.07 | 19.7 |
| 19.5 | 0.05 | 0.04 | 0.04 | 0.01 | -0.01 | 0.00 | 0.59 | 0.60 | 0.60 | 0.00 | 0.00 | -0.01 | 0.564 | 0.526 | 103.93 | 17.1 |
| 20.0 | 0.10 | 0.09 | 0.14 | 0.01 | 0.00 | 0.01 | 0.58 | 0.57 | 0.56 | 0.01 | 0.00 | -0.01 | 0.588 | 0.483 | 97.96 | 14.7 |
| 20.5 | 0.17 | 0.19 | 0.19 | -0.01 | 0.00 | 0.00 | 0.51 | 0.54 | 0.54 | 0.00 | -0.01 | -0.01 | 0.611 | 0.435 | 90.47 | 12.3 |
| 21.0 | 0.22 | 0.19 | 0.18 | 0.00 | 0.00 | 0.01 | 0.56 | 0.59 | 0.58 | -0.01 | 0.01 | -0.01 | 0.634 | 0.453 | 96.51 | 11.8 |
| 21.5 | 0.09 | 0.12 | 0.13 | 0.02 | 0.00 | 0.00 | 0.51 | 0.48 | 0.48 | 0.00 | 0.00 | 0.01 | 0.554 | 0.443 | 96.63 | 15.1 |
| 22.0 | 0.28 | 0.27 | 0.25 | 0.01 | 0.00 | -0.02 | 0.41 | 0.41 | 0.42 | 0.00 | 0.01 | 0.01 | 0.616 | 0.337 | 75.20 | 9.6 |
| 22.5 | 0.35 | 0.38 | 0.34 | 0.01 | 0.01 | -0.01 | 0.48 | 0.47 | 0.48 | 0.01 | -0.01 | 0.01 | 0.692 | 0.346 | 78.85 | 7.2 |
| 23.0 | 0.15 | 0.08 | 0.11 | -0.01 | 0.01 | -0.03 | 0.54 | 0.56 | 0.56 | 0.01 | 0.01 | -0.03 | 0.583 | 0.475 | 110.71 | 14.7 |

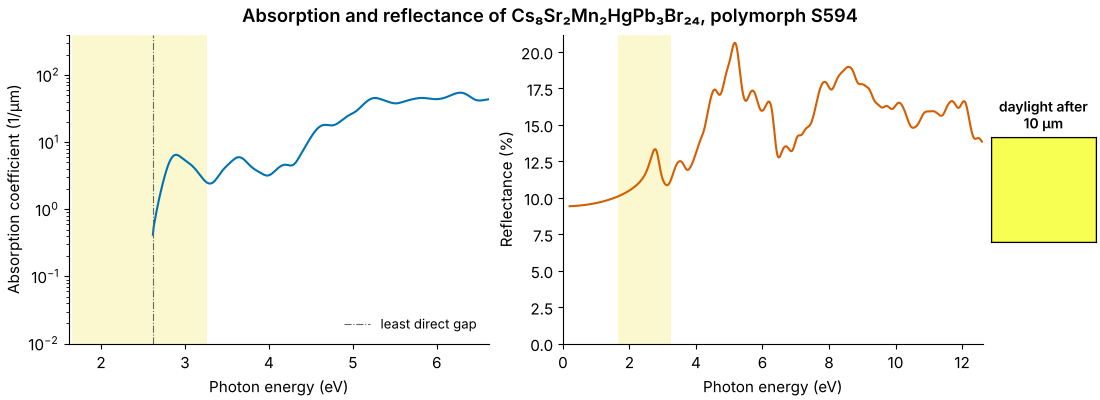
The absorption coefficient of the mean permittivity (left), and the reflectance face on as a mean over polarisations, smoothed by 0.05 eV (middle), moved up by 0.57 eV to HSE06's gap. Yellow marks the visible range. The square is the colour of daylight after 10 µm of the crystal, with no loss to reflection.

Daylight that has passed 10 µm of the crystal has the CIELAB coordinates L* 99, a* -26, b* 80, which is yellow. With no shift it has L* 41, a* 84, b* 70, which is red. Daylight and the eye are the CIE's standards, D65 and the observer of 1931.

These are the most prominent peaks of the mean ε₂ between bands below 13 eV, after smoothing by 0.1 eV. The shares are those of the transitions within 0.25 eV of each, by the shells on which they start and end.

| Energy (eV) | ε₂ | Largest shares |
| --- | --- | --- |
| 2.92 | 0.75 | Br p → Hg s 25% and Br p → Br p 24% |
| 3.62 | 0.59 | Br p → Hg s 35% and Br p → Br p 34% |
| 5.24 | 3.51 | Br p → Pb p 27%, Br p → Mn d 19% and Br p → Br p 14% |
| 8.46 | 3.62 | Br p → Cs d 31%, Br p → Sr d 13% and Br p → Br p 12% |

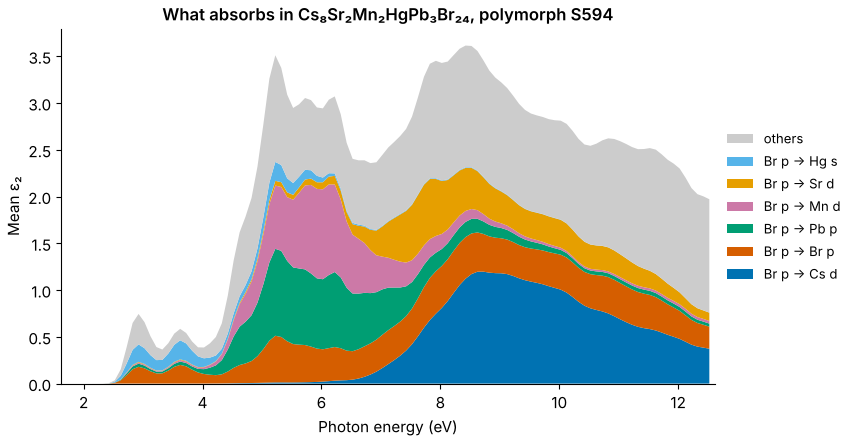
The mean ε₂, moved up by 0.57 eV to HSE06's gap, smoothed by 0.1 eV and split by the shells on which its transitions start and end. The shares are those at the coarser mesh's points, by the states' weights in the atoms' spheres.

#### Energy loss and films

A fast electron loses energy in proportion to −Im(1/ε), which peaks at a plasmon, where ε₁ passes through zero. A peak at which ε₁ stays far from zero comes from transitions between bands, and the main plasmon can lie above the range shown. Local fields, which are left out, move such peaks, and transitions above 30 eV count here only by their static part. The curve is highest near the end of its range, and isn't reliable there, since local fields can damp such a rise strongly and the calculated bands are running out.

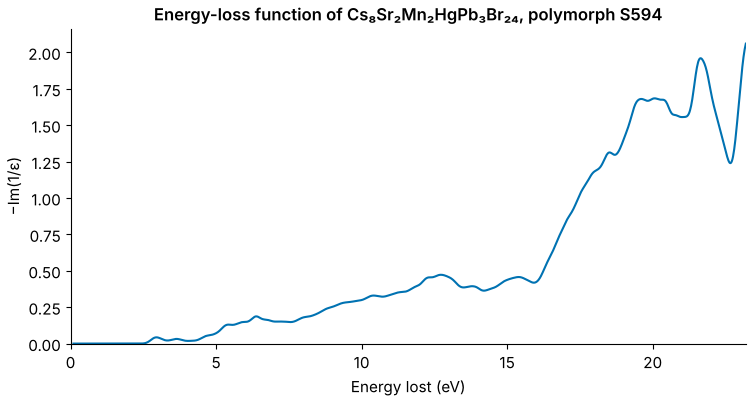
The loss function of the mean permittivity, as fast electrons would see it at small angles, moved up by 0.57 eV to HSE06's gap, smoothed by 0.1 eV.

| Peak (eV) | −Im(1/ε) | ε₁ there | ε₂ there |
| --- | --- | --- | --- |
| 21.64 | 1.96 | 0.16 | 0.44 |

A free-standing film of thickness d passes the share |(1 − r²) e^(iδ) / (1 − r² e^(2iδ))|² of the light, with r = (√ε − 1)/(√ε + 1) and δ = 2π √ε d/λ. The table gives it in %, for the mean permittivity.

| Wavelength (nm) | 50 nm | 200 nm | 1000 nm |
| --- | --- | --- | --- |
| 193 | 9.5 | 0.0 | 0.0 |
| 248 | 19.6 | 0.3 | 0.0 |
| 355 | 53.0 | 29.8 | 1.0 |
| 405 | 53.4 | 33.7 | 0.7 |
| 486 | 63.1 | 70.8 | 61.8 |
| 589 | 71.3 | 71.1 | 73.1 |
| 656 | 75.0 | 86.2 | 98.3 |
| 1064 | 88.0 | 77.6 | 69.2 |
| 1550 | 93.8 | 68.2 | 68.8 |
| 2500 | 97.5 | 76.6 | 68.4 |

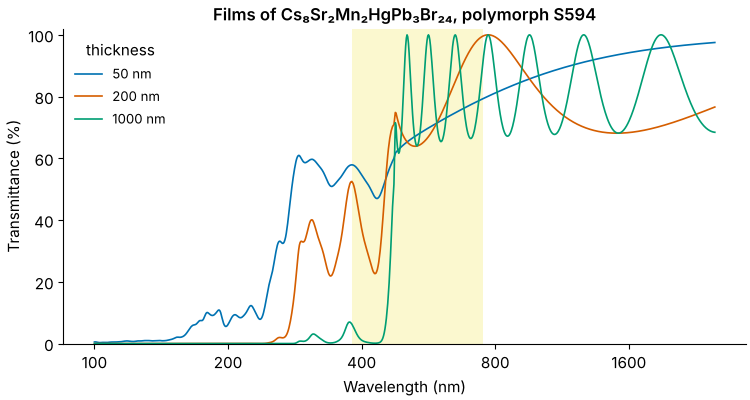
The transmittance of free-standing films of fine grains, with their interference fringes, moved up by 0.57 eV to HSE06's gap. Yellow marks the visible range.

#### Refractive index

Under the gap the principal indices are the roots of the tensor's eigenvalues, and the birefringence is the greatest less the least. The lattice's part, which lowers the index in the infrared, is left out.

| Wavelength (nm) | Least | Middle | Greatest | Mean | Birefringence |
| --- | --- | --- | --- | --- | --- |
| 589 | 1.941 | 1.976 | 1.992 | 1.970 | 0.052 |
| 656 | 1.923 | 1.954 | 1.969 | 1.948 | 0.046 |
| 1064 | 1.886 | 1.910 | 1.923 | 1.906 | 0.037 |
| 1550 | 1.876 | 1.898 | 1.910 | 1.895 | 0.035 |
| 2500 | 1.870 | 1.892 | 1.904 | 1.888 | 0.033 |
| 5000 | 1.868 | 1.889 | 1.901 | 1.886 | 0.033 |

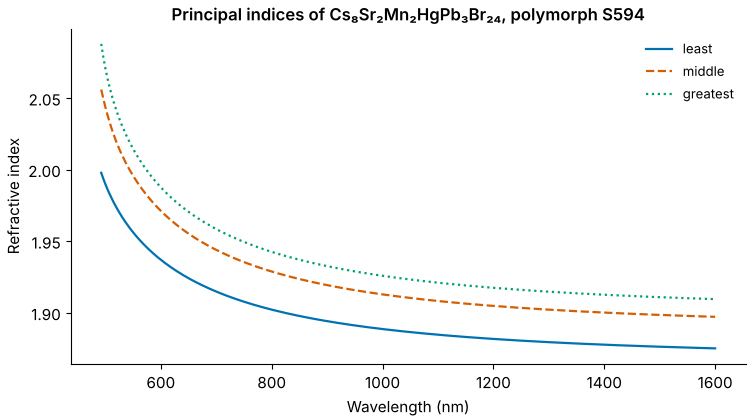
The three principal refractive indices where the crystal doesn't absorb by direct transitions, moved up by 0.57 eV to HSE06's gap. The lattice's part is left out.

Up to 1.96 eV the mean permittivity fits Sellmeier's form n² = 2.6092 + 0.9439 λ²/(λ² − 0.08825), with λ in µm, and misses by 2.5e-04 as a root mean square. From it come the group index, n − λ dn/dλ, and the dispersion of the group velocity, λ³/(2πc²) d²n/dλ². The lattice's part, which turns the dispersion negative in the infrared, is left out.

| Wavelength (nm) | Index | Group index | Dispersion (fs²/mm) |
| --- | --- | --- | --- |
| 656 | 1.949 | 2.106 | 722 |
| 1064 | 1.906 | 1.951 | 284 |
| 1550 | 1.895 | 1.914 | 170 |
| 2500 | 1.889 | 1.896 | 98 |

#### As a solar absorber

A film of thickness d with a mirror behind it absorbs the share 1 − exp(−2αd) of each energy in the standard spectrum AM1.5G (ASTM G173, 1000 W/m²), which gives its short-circuit current J. Its dark current is taken as the emission of a perfect absorber with its gap of 2.5695 eV, without spin–orbit coupling, at 300 K: J₀ = 2πq (kT)³ (x² + 2x + 2) exp(−x)/(h³c²) = 1.88e-37 mA/cm², with q the electron's charge and x the gap over kT. So a weak edge lowers the current, and isn't allowed to raise the open-circuit voltage, V = kT ln(J/J₀ + 1)/q. The efficiency is the greatest power on the diode's curve, J × V × the fill factor, over the sunlight's. All the sunlight above the gap would give 5.4 mA/cm² and 11.3%, which is Shockley and Queisser's limit. Defects, reflection and transport are left out.

| Thickness (nm) | J (mA/cm²) | Share of the light above the gap (%) | V (V) | Fill factor | Efficiency (%) |
| --- | --- | --- | --- | --- | --- |
| 50 | 1.46 | 27 | 2.196 | 0.937 | 3.0 |
| 100 | 2.40 | 45 | 2.209 | 0.937 | 5.0 |
| 200 | 3.44 | 64 | 2.218 | 0.937 | 7.1 |
| 500 | 4.37 | 81 | 2.224 | 0.937 | 9.1 |
| 1000 | 4.67 | 87 | 2.226 | 0.937 | 9.7 |
| 2000 | 4.80 | 89 | 2.227 | 0.937 | 10.0 |
| 5000 | 4.84 | 90 | 2.227 | 0.937 | 10.1 |

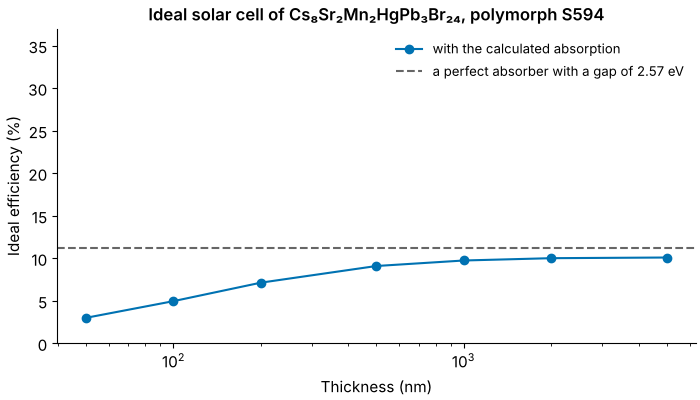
An ideal solar cell's efficiency against the film's thickness, with two passes of the light and a perfect absorber's dark current.

#### Error bars

Each value was found again from the coarser mesh's spectrum, and with the gap raised by its own error bar. Its error bar is the root of the sum of the two changes' squares. That covers the sampling of the Brillouin zone alone. The last column has each value with r²SCAN+rVV10+U's own gap, and so shows how much it hangs on the functional. Neither covers excitons, local fields or the lattice's motion.

|  | Finer mesh | Coarser mesh | Gap raised by its error bar | ± | With no shift |
| --- | --- | --- | --- | --- | --- |
| Mean electronic permittivity after the shift | 3.553 | 3.559 | 3.547 | 0.008 | 3.767 |
| Least principal permittivity | 3.486 | 3.505 | 3.481 | 0.020 | 3.685 |
| Greatest principal permittivity | 3.609 | 3.614 | 3.604 | 0.007 | 3.834 |
| Mean index at 589 nm | 1.9695 | 1.9709 | 1.9669 | 0.0029 | – |
| Birefringence at 589 nm without local fields | 0.0519 | 0.0468 | 0.0513 | 0.0051 | – |
| Energy at which absorption first reaches 1 per µm (eV) | 2.666 | 2.619 | 2.681 | 0.049 | 2.110 |
| Absorption 0.5 eV above the least direct gap (1/µm) | 4.05 | 3.09 | 4.07 | 0.96 | 3.26 |
| Absorption 1 eV above the least direct gap (1/µm) | 5.90 | 7.71 | 5.92 | 1.81 | 4.92 |
| Ideal solar efficiency of a 500 nm film (%) | 9.10 | 9.50 | 8.83 | 0.48 | 18.86 |
| Ideal solar efficiency of a 2 µm film (%) | 10.02 | 10.09 | 9.73 | 0.30 | 20.93 |
| Solar limit of a perfect absorber with the same gap (%) | 11.26 | 11.26 | 10.95 | 0.31 | 22.93 |
| Reflectance at 589 nm (%) | 10.66 | 10.68 | 10.62 | 0.04 | 13.34 |

The error bar of HSE06's gaps is the 0.0160 eV between its two meshes, and covers the mesh alone.

#### Limits

The shift rests on HSE06. Another hybrid can give another gap, which the error bars don't cover.

Local fields differ between the axes, so they can change the birefringence by far more than its error bar here. A self-consistent response to a field includes them, and this spectrum doesn't.

Gaussians at a few k-points give the absorption just above the edge as separate bumps, and what they spill under the least direct gap is cut from ε₂ but kept in ε₁. So the onset and any thin film's efficiency are rough.

Transitions within an open shell (d–d or f–f), which are weak but can set a crystal's colour, aren't described by independent electrons. Nor are the multiplets and the pull of a hole left in such a shell, so an edge that starts on one is rough.

```

mean index at 589 nm: 1.979, not 1.970 (0.5% more)
local fields are still left out, and the other values, tables and pictures keep the first bands
wall time: 1941 s on 30 CPU cores (AMD EPYC)
```

Further known sources of error: the limited number of empty bands.

## Carrier masses of Cs8Sr2Mn2HgPb3Br24 (S594)

The bands are VASP's, in r²SCAN, with a Hubbard U where the polymorph has one.

The values are those of state S594, which stands for the polymorph.

### The bands

The cell, in Å, is the one relaxed in r²SCAN+rVV10, with 40 atoms. Tensors below are in its Cartesian frame, directions in square brackets are the nearest short multiples of its vectors, within 8°, and k-points are fractions of its reciprocal vectors.

```
   11.7638     0.0016    -0.0064
    5.8830    11.1852    -0.0154
    5.8716    -0.0296    11.2713
```

The density was found in r²SCAN+U without spin–orbit coupling, in VASP, with plane waves to 500 eV on a 3×3×3 mesh. rVV10, which serves the forces, is left out. U − J is 1.7 eV on Mn d, as fixed by matching HSE06's moment in this compound. The moments were started opposed, as in the lowest of the calculated orders that fit this cell, and the cell ended with 0.0 μB. That state is kept at every temperature.

VASP printed these iterations, with the energy, its change and the residuals:

```
       N       E                     dE             d eps       ncg     rms          rms(c)
DAV:   1     0.480316683483E+04    0.48032E+04   -0.14045E+05 13500   0.149E+03
DAV:   2     0.107602437507E+03   -0.46956E+04   -0.45048E+04 19965   0.617E+02
DAV:   3    -0.886434731209E+03   -0.99404E+03   -0.96225E+03 24075   0.326E+02
DAV:   4    -0.980688759914E+03   -0.94254E+02   -0.92932E+02 23265   0.966E+01
DAV:   5    -0.988112676055E+03   -0.74239E+01   -0.73625E+01 22965   0.318E+01
DAV:   6    -0.988764517931E+03   -0.65184E+00   -0.64773E+00 20160   0.906E+00    0.379E+01
DAV:   7    -0.889463426172E+03    0.99301E+02   -0.96080E+01 21840   0.563E+01    0.209E+01
DAV:   8    -0.888750634702E+03    0.71279E+00   -0.62351E+00 24555   0.149E+01    0.172E+01
DAV:   9    -0.886919225197E+03    0.18314E+01   -0.85117E+00 21975   0.157E+01    0.984E+00
DAV:  10    -0.887362281589E+03   -0.44306E+00   -0.36103E+00 22290   0.532E+00    0.618E+00
DAV:  11    -0.887426240084E+03   -0.63958E-01   -0.32688E-01 23115   0.320E+00    0.411E+00
DAV:  12    -0.887374078829E+03    0.52161E-01   -0.33321E-01 23085   0.299E+00    0.129E+00
DAV:  13    -0.887375944310E+03   -0.18655E-02   -0.54923E-02 21000   0.779E-01    0.599E-01
DAV:  14    -0.887377681497E+03   -0.17372E-02   -0.70446E-03 24105   0.637E-01    0.276E-01
DAV:  15    -0.887378349968E+03   -0.66847E-03   -0.39973E-03 21825   0.310E-01    0.192E-01
DAV:  16    -0.887378703482E+03   -0.35351E-03   -0.18755E-03 18330   0.193E-01    0.149E-01
DAV:  17    -0.887378881830E+03   -0.17835E-03   -0.46833E-04 14850   0.149E-01    0.535E-02
DAV:  18    -0.887378854839E+03    0.26991E-04   -0.27229E-04 12420   0.120E-01    0.275E-02
DAV:  19    -0.887378872205E+03   -0.17366E-04   -0.88303E-05 10245   0.101E-01    0.166E-02
DAV:  20    -0.887378889556E+03   -0.17351E-04   -0.86975E-05 10440   0.637E-02    0.138E-02
DAV:  21    -0.887378898927E+03   -0.93708E-05   -0.50082E-05  9735   0.833E-02    0.637E-03
DAV:  22    -0.887378898900E+03    0.26921E-07   -0.36646E-05  9060   0.487E-02
   1 F= -.88737890E+03 E0= -.88737890E+03  d E =-.353055E-44  mag=     0.0000
```

Transport needs the bands' slopes within a few kT of each edge, which a uniform mesh smooths over where a valley is narrow. So the levels were found on a 6×4×4 mesh, and its spacing was then halved, up to three times, wherever a band bends sharply near an edge. That gave 59 distinct k-points, 52 of them on the uniform mesh. 47 valence and 2 conduction levels come within 1.2 eV of the edges, and BoltzTraP2 fitted each by a Fourier series that reaches 105 Å in real space. The density, the levels and the fit took 11502 s on 60 CPUs (Intel Xeon).

These are the levels in eV that VASP returned at those k-points, beginning with the nearest to either edge. V1 is the highest valence level and C1 the lowest conduction level.

| k | V3 | V2 | V1 | C1 | C2 |
| --- | --- | --- | --- | --- | --- |
| (0.5, 0, 0) | 0.0245 | 0.0831 | 0.1891 | 2.2534 | 2.3373 |
| (0, 0, 0.5) | −0.0541 | 0.0939 | 0.2749 | 2.3270 | 2.4137 |
| (0.417, −0.125, −0.125) | 0.0136 | 0.0811 | 0.1811 | 2.2581 | 2.3340 |
| (0, 0, 0.25) | −0.0354 | 0.0728 | 0.2701 | 2.3361 | 2.4388 |
| (0, 0, 0) | −0.0018 | 0.0418 | 0.2643 | 2.3435 | 2.4585 |
| (0.417, −0.125, 0) | 0.0199 | 0.0809 | 0.1745 | 2.2649 | 2.3406 |
| (0.333, −0.125, −0.125) | 0.0107 | 0.0763 | 0.1838 | 2.2653 | 2.3261 |
| (0.417, 0, 0) | 0.0211 | 0.0779 | 0.1902 | 2.2676 | 2.3378 |
| (0.5, 0, 0.125) | 0.0072 | 0.0889 | 0.1878 | 2.2685 | 2.3396 |
| (0.417, 0, −0.125) | 0.0062 | 0.0832 | 0.1893 | 2.2686 | 2.3373 |
| (0.333, −0.25, −0.25) | −0.0058 | 0.0786 | 0.1576 | 2.2694 | 2.3255 |
| (0.5, 0.125, 0) | 0.0215 | 0.0775 | 0.1787 | 2.2712 | 2.3468 |
| (0, 0.5, 0.5) | 0.0138 | 0.1349 | 0.1376 | 2.2791 | 2.2883 |
| (0, 0.25, 0.25) | −0.0152 | 0.0724 | 0.2456 | 2.3159 | 2.3605 |
| (0.167, −0.25, −0.25) | −0.0081 | 0.0893 | 0.1913 | 2.2882 | 2.3055 |
| (0, 0.25, 0.5) | −0.0442 | 0.1103 | 0.2396 | 2.2983 | 2.3512 |
| (0.167, 0, −0.25) | −0.0387 | 0.0696 | 0.2393 | 2.3321 | 2.3747 |
| (0.167, 0, 0.5) | −0.0414 | 0.0852 | 0.2340 | 2.3338 | 2.4028 |
| (0.333, −0.25, 0) | 0.0120 | 0.0773 | 0.1373 | 2.2954 | 2.3475 |
| (0.167, 0, 0) | −0.0285 | 0.0481 | 0.2315 | 2.3420 | 2.4088 |
| (0.167, 0, 0.25) | −0.0333 | 0.0732 | 0.2280 | 2.3443 | 2.4393 |
| (0.167, 0.5, 0.5) | −0.0212 | 0.0965 | 0.1457 | 2.3022 | 2.3093 |
| (0, 0.25, 0) | −0.0048 | 0.0953 | 0.2262 | 2.3339 | 2.4167 |
| (0.167, −0.25, 0.5) | −0.0417 | 0.1113 | 0.1751 | 2.3026 | 2.3224 |
| (0.167, 0.25, 0.5) | −0.0413 | 0.0726 | 0.2255 | 2.3311 | 2.3865 |
| (0.333, 0, 0) | 0.0101 | 0.0663 | 0.1951 | 2.3060 | 2.3389 |
| (0.5, 0, 0.25) | −0.0128 | 0.0888 | 0.1861 | 2.3067 | 2.3451 |
| (0.167, 0.25, 0.25) | −0.0240 | 0.0494 | 0.2219 | 2.3461 | 2.4146 |
| (0, 0.25, −0.25) | −0.0039 | 0.1236 | 0.2211 | 2.3184 | 2.4144 |
| (0.333, 0, −0.25) | −0.0228 | 0.0788 | 0.1933 | 2.3084 | 2.3367 |
| (0.167, 0.5, −0.25) | −0.0226 | 0.1067 | 0.1223 | 2.3158 | 2.3218 |
| (0.5, 0.25, 0) | 0.0079 | 0.0684 | 0.1610 | 2.3170 | 2.3631 |
| (0, 0.5, 0.25) | 0.0126 | 0.1229 | 0.1352 | 2.3173 | 2.3266 |
| (0.167, 0.25, −0.25) | −0.0482 | 0.0879 | 0.2098 | 2.3330 | 2.4144 |
| (0.167, 0.25, 0) | −0.0256 | 0.0738 | 0.2071 | 2.3472 | 2.4403 |
| (0.5, 0.25, 0.25) | 0.0024 | 0.0709 | 0.1765 | 2.3262 | 2.3594 |
| (0.333, −0.25, 0.5) | −0.0180 | 0.0784 | 0.1493 | 2.3294 | 2.3401 |
| (0.167, −0.25, 0.25) | −0.0111 | 0.1134 | 0.1560 | 2.3318 | 2.3837 |
| (0.167, −0.25, 0) | −0.0039 | 0.0910 | 0.1695 | 2.3340 | 2.3460 |
| (0.333, 0, 0.25) | −0.0079 | 0.0732 | 0.1907 | 2.3487 | 2.3733 |
| (0.333, 0, 0.5) | −0.0130 | 0.0692 | 0.1870 | 2.3466 | 2.3787 |
| (0.333, 0.25, 0.25) | 0.0007 | 0.0487 | 0.1868 | 2.3695 | 2.3997 |
| (0.167, 0.5, 0.25) | 0.0066 | 0.0819 | 0.1320 | 2.3433 | 2.3559 |
| (0.5, 0, 0.5) | −0.0082 | 0.0701 | 0.1850 | 2.3528 | 2.3655 |
| (0, 0.5, 0) | 0.0212 | 0.1117 | 0.1189 | 2.3442 | 2.3672 |
| (0.333, 0.5, −0.25) | −0.0238 | 0.0637 | 0.1490 | 2.3442 | 2.3472 |
| (0.333, 0.25, 0.5) | −0.0153 | 0.0591 | 0.1821 | 2.3719 | 2.3946 |
| (0.333, 0.5, 0.5) | 0.0043 | 0.0583 | 0.1592 | 2.3468 | 2.3555 |
| (0.167, 0.5, 0) | −0.0020 | 0.0978 | 0.1017 | 2.3490 | 2.3728 |
| (0.333, 0.25, 0) | −0.0036 | 0.0515 | 0.1774 | 2.3629 | 2.3911 |
| (0.333, −0.25, 0.25) | −0.0083 | 0.0860 | 0.1257 | 2.3533 | 2.3620 |
| (0.5, 0.25, −0.25) | −0.0260 | 0.0875 | 0.1446 | 2.3542 | 2.3808 |
| (0.333, 0.25, −0.25) | −0.0314 | 0.0671 | 0.1719 | 2.3653 | 2.3846 |
| (0.5, 0.5, 0.5) | 0.0237 | 0.0605 | 0.1683 | 2.3686 | 2.3810 |
| (0.333, 0.5, 0) | −0.0181 | 0.0705 | 0.1334 | 2.3616 | 2.3833 |
| (0.5, 0.25, 0.5) | 0.0089 | 0.0642 | 0.1650 | 2.3660 | 2.3768 |
| (0.5, 0.5, 0.25) | −0.0180 | 0.0738 | 0.1618 | 2.3753 | 2.3775 |
| (0.5, 0.5, 0) | −0.0139 | 0.0583 | 0.1559 | 2.3696 | 2.3882 |
| (0.333, 0.5, 0.25) | −0.0006 | 0.0697 | 0.1393 | 2.3727 | 2.3812 |

BoltzTraP2 returned 0.2751 eV for the valence band's top and 2.2536 eV for the conduction band's bottom. Their difference is a gap of 1.978 eV, against 1.697 eV in the run that relaxed the cell, which had rVV10 and other settings, and no Hubbard term. The gap is left as it is, with no hybrid's correction.

A series can swing between its points, so 40 further k-points beside the edges were calculated and kept out of the fit:

| k | V1 calculated | V1 fitted | C1 calculated | C1 fitted |
| --- | --- | --- | --- | --- |
| (−0.014, 0.007, −0.018) | 0.2639 | 0.2639 | 2.3435 | 2.3434 |
| (−0.016, −0.039, −0.013) | 0.2635 | 0.2637 | 2.3434 | 2.3433 |
| (−0.031, −0.024, 0.048) | 0.2629 | 0.2627 | 2.3431 | 2.3429 |
| (0.028, −0.102, 0.088) | 0.2558 | 0.2563 | 2.3382 | 2.3383 |
| (−0.014, 0.007, 0.232) | 0.2701 | 0.2701 | 2.3363 | 2.3362 |
| (−0.016, −0.039, 0.237) | 0.2673 | 0.2673 | 2.3361 | 2.3360 |
| (−0.031, −0.024, 0.298) | 0.2700 | 0.2698 | 2.3329 | 2.3326 |
| (0.028, −0.102, 0.338) | 0.2604 | 0.2609 | 2.3251 | 2.3252 |
| (−0.014, 0.007, 0.482) | 0.2746 | 0.2746 | 2.3269 | 2.3269 |
| (−0.016, −0.039, 0.487) | 0.2740 | 0.2741 | 2.3265 | 2.3265 |
| (−0.031, −0.024, −0.452) | 0.2731 | 0.2729 | 2.3284 | 2.3282 |
| (0.028, −0.102, −0.412) | 0.2712 | 0.2724 | 2.3182 | 2.3183 |
| (−0.014, 0.257, 0.232) | 0.2404 | 0.2395 | 2.3157 | 2.3157 |
| (−0.016, 0.211, 0.237) | 0.2545 | 0.2563 | 2.3178 | 2.3178 |
| (−0.031, 0.226, 0.298) | 0.2498 | 0.2503 | 2.3084 | 2.3086 |
| (0.028, 0.148, 0.338) | 0.2692 | 0.2704 | 2.3232 | 2.3231 |
| (−0.014, 0.257, 0.482) | 0.2355 | 0.2346 | 2.2962 | 2.2961 |
| (−0.016, 0.211, 0.487) | 0.2502 | 0.2519 | 2.3019 | 2.3019 |
| (−0.031, 0.226, −0.452) | 0.2369 | 0.2362 | 2.3007 | 2.3009 |
| (0.028, 0.148, −0.412) | 0.2614 | 0.2621 | 2.3183 | 2.3182 |
| (−0.014, −0.493, 0.482) | 0.1379 | 0.1379 | 2.2798 | 2.2798 |
| (−0.016, 0.461, 0.487) | 0.1418 | 0.1405 | 2.2801 | 2.2802 |
| (−0.031, 0.476, −0.452) | 0.1364 | 0.1383 | 2.2845 | 2.2846 |
| (0.028, 0.398, −0.412) | 0.1679 | 0.1617 | 2.2934 | 2.2935 |
| (0.152, −0.243, −0.268) | 0.2004 | 0.2003 | 2.2932 | 2.2932 |
| (0.151, −0.289, −0.263) | 0.1804 | 0.1788 | 2.2856 | 2.2858 |
| (0.135, −0.274, −0.202) | 0.1922 | 0.1897 | 2.3029 | 2.3028 |
| (0.195, −0.352, −0.162) | 0.1311 | 0.1309 | 2.2956 | 2.2960 |
| (0.319, −0.243, −0.018) | 0.1414 | 0.1414 | 2.2914 | 2.2913 |
| (0.317, −0.289, −0.013) | 0.1266 | 0.1268 | 2.3032 | 2.3034 |
| (0.302, −0.274, 0.048) | 0.1219 | 0.1244 | 2.3172 | 2.3175 |
| (0.362, −0.352, 0.088) | 0.1147 | 0.1158 | 2.3451 | 2.3454 |
| (0.319, −0.243, −0.268) | 0.1592 | 0.1595 | 2.2691 | 2.2691 |
| (0.317, −0.289, −0.263) | 0.1486 | 0.1489 | 2.2731 | 2.2734 |
| (0.302, −0.274, −0.202) | 0.1496 | 0.1494 | 2.2687 | 2.2689 |
| (0.362, −0.352, −0.162) | 0.1411 | 0.1398 | 2.3036 | 2.3041 |
| (0.486, 0.007, −0.018) | 0.1891 | 0.1890 | 2.2541 | 2.2541 |
| (0.484, −0.039, −0.013) | 0.1880 | 0.1880 | 2.2541 | 2.2541 |
| (0.468, −0.024, 0.048) | 0.1876 | 0.1876 | 2.2595 | 2.2595 |
| (−0.472, −0.102, 0.088) | 0.1784 | 0.1782 | 2.2802 | 2.2803 |

Over all the bands, weighted by how near each level is to its edge, the root mean square miss is 1.1 meV. The series doesn't overshoot the calculated edges.

### Valleys and band edges

A valley is a minimum of a band's distance from the gap. Minima with a barrier of under 15 meV between them count as one valley, which is placed at a point of symmetry if it holds one, and its depth is that of its lowest point. These lie within 0.3 eV of their edge. Copies are those that symmetry makes, less any that are joined in that way, and more copies or bands hold more carriers at the same energy. Each band here holds one electron to a cell, since the two spins are counted apart.

| Carriers | k | Depth (eV) | Copies | Bands |
| --- | --- | --- | --- | --- |
| holes | (0, 0, 0.5) | 0.000 | 1 | 1 |
| holes | (0, 0.5, 0.5) | 0.140 | 1 | 1 |
| holes | (0, 0.5, 0) | 0.243 | 1 | 1 |
| holes | (0.5, 0, 0) | 0.251 | 1 | 1 |
| holes | (0.5, 0.5, 0.5) | 0.251 | 1 | 1 |
| electrons | (0.5, 0, 0) | 0.000 | 1 | 1 |
| electrons | (0, 0.5, 0.5) | 0.035 | 1 | 1 |

The highest valence band is 0.17 eV wide among the calculated points, and the lowest conduction band 0.21 eV.

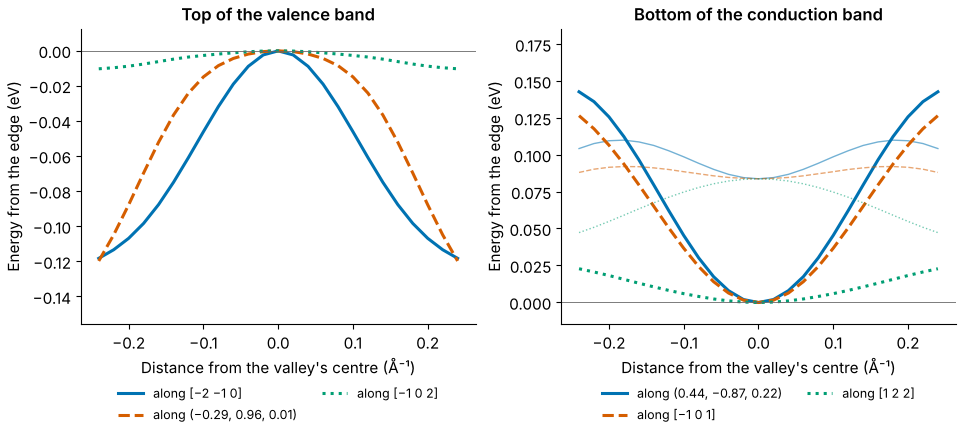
The interpolated bands of Cs8Sr2Mn2HgPb3Br24 (S594) near each edge, in r²SCAN+U, along the three principal axes of that side's conductivity. Thick lines are the band at the edge, and thin ones any of the next three that come into view. The two panels have their own scales.

The band at the holes' edge, in eV from that edge, through k = (0, 0, 0.5):

| Distance (Å⁻¹) | Along [−2 −1 0] | Along (−0.29, 0.96, 0.01) | Along [−1 0 2] |
| --- | --- | --- | --- |
| −0.24 | −0.1183 | −0.1198 | −0.0104 |
| −0.22 | −0.1134 | −0.1049 | −0.0098 |
| −0.20 | −0.1069 | −0.0878 | −0.0089 |
| −0.18 | −0.0984 | −0.0697 | −0.0077 |
| −0.16 | −0.0877 | −0.0522 | −0.0063 |
| −0.14 | −0.0750 | −0.0367 | −0.0049 |
| −0.12 | −0.0609 | −0.0242 | −0.0037 |
| −0.10 | −0.0462 | −0.0150 | −0.0028 |
| −0.08 | −0.0319 | −0.0086 | −0.0020 |
| −0.06 | −0.0191 | −0.0045 | −0.0013 |
| −0.04 | −0.0090 | −0.0020 | −0.0007 |
| −0.02 | −0.0025 | −0.0006 | −0.0003 |
| 0.00 | −0.0002 | −0.0002 | −0.0002 |
| 0.02 | −0.0025 | −0.0006 | −0.0003 |
| 0.04 | −0.0090 | −0.0020 | −0.0007 |
| 0.06 | −0.0191 | −0.0045 | −0.0013 |
| 0.08 | −0.0319 | −0.0086 | −0.0020 |
| 0.10 | −0.0462 | −0.0150 | −0.0028 |
| 0.12 | −0.0609 | −0.0242 | −0.0037 |
| 0.14 | −0.0750 | −0.0367 | −0.0049 |
| 0.16 | −0.0877 | −0.0522 | −0.0063 |
| 0.18 | −0.0984 | −0.0697 | −0.0077 |
| 0.20 | −0.1069 | −0.0878 | −0.0089 |
| 0.22 | −0.1134 | −0.1049 | −0.0098 |
| 0.24 | −0.1183 | −0.1198 | −0.0104 |

Its rise is its mean move away from the gap at ±0.04 Å⁻¹, and a parabola has m/mₑ = 3.81 eV Å² × k² over that rise. These masses are the fitted series' at this one point, and the next section's average over all the warm carriers. A rise that is smaller than the fit's miss of 1.1 meV gives only a rough one.

| Along | Rise (meV) | Mass (mₑ) |
| --- | --- | --- |
| [−2 −1 0] | 8.80 | 0.69 |
| (−0.29, 0.96, 0.01) | 1.80 | 3.4 |
| [−1 0 2] | 0.50 | 12 |

The band at the electrons' edge, in eV from that edge, through k = (0.5, 0, 0):

| Distance (Å⁻¹) | Along (0.44, −0.87, 0.22) | Along [−1 0 1] | Along [1 2 2] |
| --- | --- | --- | --- |
| −0.24 | 0.1427 | 0.1265 | 0.0227 |
| −0.22 | 0.1360 | 0.1176 | 0.0205 |
| −0.20 | 0.1257 | 0.1065 | 0.0181 |
| −0.18 | 0.1123 | 0.0937 | 0.0155 |
| −0.16 | 0.0966 | 0.0796 | 0.0129 |
| −0.14 | 0.0795 | 0.0650 | 0.0104 |
| −0.12 | 0.0621 | 0.0504 | 0.0080 |
| −0.10 | 0.0453 | 0.0366 | 0.0058 |
| −0.08 | 0.0301 | 0.0242 | 0.0039 |
| −0.06 | 0.0173 | 0.0139 | 0.0022 |
| −0.04 | 0.0078 | 0.0062 | 0.0009 |
| −0.02 | 0.0018 | 0.0014 | 0.0001 |
| 0.00 | −0.0002 | −0.0002 | −0.0002 |
| 0.02 | 0.0018 | 0.0014 | 0.0001 |
| 0.04 | 0.0078 | 0.0062 | 0.0009 |
| 0.06 | 0.0173 | 0.0139 | 0.0022 |
| 0.08 | 0.0301 | 0.0242 | 0.0039 |
| 0.10 | 0.0453 | 0.0366 | 0.0058 |
| 0.12 | 0.0621 | 0.0504 | 0.0080 |
| 0.14 | 0.0795 | 0.0650 | 0.0104 |
| 0.16 | 0.0966 | 0.0796 | 0.0129 |
| 0.18 | 0.1123 | 0.0937 | 0.0155 |
| 0.20 | 0.1257 | 0.1065 | 0.0181 |
| 0.22 | 0.1360 | 0.1176 | 0.0205 |
| 0.24 | 0.1427 | 0.1265 | 0.0227 |

Its rises and masses are found in the same way.

| Along | Rise (meV) | Mass (mₑ) |
| --- | --- | --- |
| (0.44, −0.87, 0.22) | 8.00 | 0.76 |
| [−1 0 1] | 6.40 | 0.95 |
| [1 2 2] | 1.10 | 5.5 |

### Effective masses

The mass that counts for conduction averages over every valley and band that the carriers occupy. With one time τ between collisions, σ = ne²τ/m, so the calculated σ/τ and n give the tensor 1/m without any knowledge of τ.

For holes at 300 K, BoltzTraP2 returned these densities and conductivities, with σ/τ in 10¹⁶ S/(m s):

| Fermi level into the band (eV) | Holes per cm³ | xx | xy | xz | yy | yz | zz |
| --- | --- | --- | --- | --- | --- | --- | --- |
| −0.220 | 1.24×10¹⁶ | 0.0274 | 0.0030 | 0.0000 | 0.0183 | 0.0001 | 0.0010 |
| −0.200 | 2.68×10¹⁶ | 0.0595 | 0.0066 | 0.0001 | 0.0398 | 0.0003 | 0.0022 |
| −0.180 | 5.82×10¹⁶ | 0.1289 | 0.0143 | 0.0001 | 0.0862 | 0.0006 | 0.0048 |
| −0.160 | 1.26×10¹⁷ | 0.2792 | 0.0310 | 0.0003 | 0.1867 | 0.0014 | 0.0105 |
| −0.140 | 2.73×10¹⁷ | 0.6042 | 0.0671 | 0.0007 | 0.4043 | 0.0030 | 0.0227 |
| −0.120 | 5.91×10¹⁷ | 1.3056 | 0.1451 | 0.0014 | 0.8745 | 0.0064 | 0.0491 |
| −0.100 | 1.27×10¹⁸ | 2.8110 | 0.3131 | 0.0031 | 1.8870 | 0.0135 | 0.1058 |
| −0.080 | 2.74×10¹⁸ | 6.0053 | 0.6720 | 0.0066 | 4.0511 | 0.0277 | 0.2261 |
| −0.060 | 5.81×10¹⁸ | 12.6247 | 1.4264 | 0.0139 | 8.6045 | 0.0531 | 0.4762 |
| −0.040 | 1.21×10¹⁹ | 25.6987 | 2.9619 | 0.0287 | 17.8875 | 0.0865 | 0.9737 |
| −0.020 | 2.42×10¹⁹ | 49.2836 | 5.9080 | 0.0571 | 35.7297 | 0.0872 | 1.8902 |
| 0.000 | 4.57×10¹⁹ | 85.7619 | 11.0477 | 0.1084 | 66.8333 | −0.0857 | 3.3994 |
| +0.020 | 7.98×10¹⁹ | 130.6530 | 18.9435 | 0.1974 | 114.1090 | −0.7047 | 5.6025 |

Between those rows, the 1.0×10¹⁷ holes per cm³ of a net doping of 10¹⁷ have this σ/τ, in the same unit:

```
    0.2215     0.0246     0.0002
    0.0246     0.1481     0.0011
    0.0002     0.0011     0.0083
```

Dividing by ne²/mₑ = 0.2818, also in that unit, gives 1/m in 1/mₑ:

```
    0.786     0.087     0.001
    0.087     0.526     0.004
    0.001     0.004     0.030
```

Its principal masses are 1.2 along [2 1 0], 2.0 along (−0.29, 0.96, 0.01) and over 30 along [−1 0 2]. The conductivity mass of grains side by side is their harmonic mean, 2.24 mₑ. The Fermi level lies 0.166 eV from the edge, inside the gap, where one parabolic band of free electrons would hold 4.08×10¹⁶ per cm³. The density-of-states mass is therefore (1.00×10¹⁷/4.08×10¹⁶)^(2/3) = 1.82 mₑ.

With four different tenths of the k-points left out of the fit, though never the two at the edges, the conductivity mass is 2.257, 2.314, 2.274 and 2.249. Its largest change, 0.076 mₑ, is taken as the error from the sampling.

For electrons at 300 K, BoltzTraP2 returned these densities and conductivities, with σ/τ in 10¹⁶ S/(m s):

| Fermi level into the band (eV) | Electrons per cm³ | xx | xy | xz | yy | yz | zz |
| --- | --- | --- | --- | --- | --- | --- | --- |
| −0.228 | 1.03×10¹⁶ | 0.0077 | −0.0051 | −0.0028 | 0.0130 | −0.0032 | 0.0094 |
| −0.208 | 2.23×10¹⁶ | 0.0168 | −0.0111 | −0.0062 | 0.0282 | −0.0069 | 0.0204 |
| −0.188 | 4.83×10¹⁶ | 0.0363 | −0.0240 | −0.0133 | 0.0610 | −0.0150 | 0.0442 |
| −0.168 | 1.05×10¹⁷ | 0.0787 | −0.0520 | −0.0289 | 0.1322 | −0.0324 | 0.0958 |
| −0.148 | 2.27×10¹⁷ | 0.1705 | −0.1125 | −0.0627 | 0.2864 | −0.0703 | 0.2076 |
| −0.128 | 4.91×10¹⁷ | 0.3692 | −0.2436 | −0.1356 | 0.6200 | −0.1521 | 0.4494 |
| −0.108 | 1.06×10¹⁸ | 0.7980 | −0.5263 | −0.2929 | 1.3400 | −0.3287 | 0.9710 |
| −0.088 | 2.30×10¹⁸ | 1.7192 | −1.1332 | −0.6304 | 2.8865 | −0.7076 | 2.0904 |
| −0.068 | 4.94×10¹⁸ | 3.6785 | −2.4211 | −1.3456 | 6.1737 | −1.5116 | 4.4659 |
| −0.048 | 1.05×10¹⁹ | 7.7608 | −5.0927 | −2.8245 | 13.0132 | −3.1782 | 9.3908 |
| −0.028 | 2.21×10¹⁹ | 15.9351 | −10.3917 | −5.7390 | 26.6619 | −6.4763 | 19.1454 |
| −0.008 | 4.50×10¹⁹ | 31.2027 | −20.1022 | −11.0090 | 51.9424 | −12.4742 | 36.9400 |
| +0.012 | 8.75×10¹⁹ | 56.8452 | −35.8485 | −19.3281 | 93.6086 | −21.9767 | 65.3885 |

Between those rows, the 1.0×10¹⁷ electrons per cm³ of a net doping of 10¹⁷ have this σ/τ, in the same unit:

```
    0.0752    -0.0496    -0.0276
   -0.0496     0.1263    -0.0310
   -0.0276    -0.0310     0.0915
```

Dividing by ne²/mₑ = 0.2818, also in that unit, gives 1/m in 1/mₑ:

```
    0.267    -0.176    -0.098
   -0.176     0.448    -0.110
   -0.098    -0.110     0.325
```

Its principal masses are 1.8 along (−0.44, 0.87, −0.22), 2.5 along [−1 0 1] and 13 along [1 2 2]. The conductivity mass of grains side by side is their harmonic mean, 2.89 mₑ. The Fermi level lies 0.170 eV from the edge, inside the gap, where one parabolic band of free electrons would hold 3.54×10¹⁶ per cm³. The density-of-states mass is therefore (1.00×10¹⁷/3.54×10¹⁶)^(2/3) = 2.00 mₑ.

With four different tenths of the k-points left out of the fit, though never the two at the edges, the conductivity mass is 2.904, 2.893, 2.896 and 2.885. Its largest change, 0.019 mₑ, is taken as the error from the sampling. BoltzTraP2's four fits and sums, for both carriers, took 18 s on 4 CPUs (AMD EPYC).

Hotter carriers reach further from the edge, where a band is no longer a parabola and other valleys begin:

| Carriers | T (K) | Lightest | Middle | Heaviest | Conductivity mass | Density-of-states mass |
| --- | --- | --- | --- | --- | --- | --- |
| holes | 300 | 1.23 | 2.00 | over 30 | 2.24 | 1.82 |
| holes | 600 | 2.51 | 3.44 | over 30 | 4.20 | 1.80 |
| holes | 900 | 4.15 | 5.61 | over 30 | 6.77 | 1.80 |
| electrons | 300 | 1.77 | 2.52 | 12.9 | 2.89 | 2.00 |
| electrons | 600 | 3.49 | 5.41 | 20.1 | 5.76 | 2.32 |
| electrons | 900 | 5.20 | 8.44 | 27.9 | 8.66 | 2.17 |

### The undoped crystal

A band holds carriers as N = 2(m kT/2πħ²)^(3/2) levels at its edge would, with m the density-of-states mass above. Heat then excites nᵢ = √(N_c N_v) exp(−E_g/2kT) of each kind. The gap is 1.978 eV, as these bands have it, and is kept at its value for atoms at rest.

| T (K) | N_c (per cm³) | N_v (per cm³) | E_g/2kT | nᵢ (per cm³) | Fermi level above the valence top (eV) |
| --- | --- | --- | --- | --- | --- |
| 300 | 7.09×10¹⁹ | 6.15×10¹⁹ | 38.27 | 1590 | 0.987 |
| 600 | 2.50×10²⁰ | 1.71×10²⁰ | 19.13 | 1.01×10¹² | 0.979 |
| 900 | 4.17×10²⁰ | 3.14×10²⁰ | 12.76 | 1.05×10¹⁵ | 0.978 |

### The Hall effect

With one kind of carrier alone, a Hall measurement gives n/r in place of the carriers' density n. With one time between collisions, the factor r is 1 for a single parabolic band, and departs from it where bands are warped or where light and heavy carriers conduct together. The sums were taken on a mesh of 55×45×45. For each carrier, S is the sum of v²(−∂f/∂E) along an axis, in 1/mₑ, and A is that of the slopes times the band's curvature in the plane of two axes, in 1/mₑ². For a field along axis 3, r₃ = A₁₂/(S₁S₂), and likewise for the others. None is given where the carriers would have to move along an axis with a mass over 3, since they would hop. A time that changes with energy would raise r. The fit and these sums took 6 s on 16 CPUs (AMD EPYC).

For holes, axes 1, 2 and 3 lie along [−2 −1 0], (−0.29, 0.96, 0.01) and [−1 0 2].

| T (K) | Per cm³ | S₁ | S₂ | S₃ | A₂₃ | A₁₃ | A₁₂ | r₃ |
| --- | --- | --- | --- | --- | --- | --- | --- | --- |
| 300 | 10¹⁷ | 0.8125 | 0.4991 | 0.02953 | 0.009897 | 0.02256 | 0.4466 | 1.10 |
| 300 | 10¹⁹ | 0.7884 | 0.4966 | 0.02873 | 0.009255 | 0.02073 | 0.4353 | 1.11 |
| 300 | 10²⁰ | 0.5772 | 0.4549 | 0.02439 | 0.004085 | 0.008764 | 0.3162 | 1.22 |
| 600 | 10¹⁷ | 0.3804 | 0.3093 | 0.02382 | 7.385×10⁻⁴ | 0.006711 | 0.1894 | 1.63 |
| 600 | 10¹⁹ | 0.3715 | 0.3054 | 0.02371 | 5.507×10⁻⁴ | 0.006390 | 0.1840 | 1.65 |
| 600 | 10²⁰ | 0.2996 | 0.2696 | 0.02293 | −9.075×10⁻⁴ | 0.004152 | 0.1404 | 1.78 |
| 900 | 10¹⁷ | 0.2227 | 0.1966 | 0.02363 | −0.001403 | 0.004200 | 0.09748 | 2.27 |
| 900 | 10¹⁹ | 0.2192 | 0.1943 | 0.02362 | −0.001460 | 0.004126 | 0.09540 | 2.28 |
| 900 | 10²⁰ | 0.1902 | 0.1748 | 0.02350 | −0.001896 | 0.003598 | 0.07837 | 2.41 |

For electrons, axes 1, 2 and 3 lie along (0.44, −0.87, 0.22), [−1 0 1] and [1 2 2].

| T (K) | Per cm³ | S₁ | S₂ | S₃ | A₂₃ | A₁₃ | A₁₂ | r₃ |
| --- | --- | --- | --- | --- | --- | --- | --- | --- |
| 300 | 10¹⁷ | 0.5651 | 0.3969 | 0.07775 | 0.02198 | 0.01950 | 0.3445 | 1.54 |
| 300 | 10¹⁹ | 0.5530 | 0.3873 | 0.07722 | 0.02085 | 0.01808 | 0.3317 | 1.55 |
| 300 | 10²⁰ | 0.4653 | 0.3180 | 0.07304 | 0.01358 | 0.009290 | 0.2446 | 1.65 |
| 600 | 10¹⁷ | 0.2857 | 0.1853 | 0.04989 | 0.004238 | 2.216×10⁻⁴ | 0.1277 | 2.42 |
| 600 | 10¹⁹ | 0.2826 | 0.1829 | 0.04958 | 0.004042 | 8.507×10⁻⁶ | 0.1253 | 2.43 |
| 600 | 10²⁰ | 0.2562 | 0.1631 | 0.04676 | 0.002451 | −0.001679 | 0.1057 | 2.54 |
| 900 | 10¹⁷ | 0.1911 | 0.1193 | 0.03616 | 6.687×10⁻⁴ | −0.002876 | 0.07338 | 3.23 |
| 900 | 10¹⁹ | 0.1894 | 0.1181 | 0.03594 | 5.925×10⁻⁴ | −0.002948 | 0.07232 | 3.24 |
| 900 | 10²⁰ | 0.1746 | 0.1076 | 0.03390 | −4.281×10⁻⁵ | −0.003537 | 0.06330 | 3.39 |

### Limits

A mass's error bar is its largest change when a tenth of the k-points is left out of the fit. That covers the sampling alone, and not the functional or the model. Along [−1 0 2] the holes' mass is over 3, so their motion that way would be by hopping, and band transport's values along it aren't to be believed. Along [1 2 2] the electrons' mass is over 3, so their motion that way would be by hopping, and band transport's values along it aren't to be believed. Spin–orbit coupling is left out of S594, though heavy elements make up much of a band edge in the run that relaxed the cell, so that side's mass is uncertain. Any open shell's filling is the one in which the run settled, and wasn't compared with others. No Boltzmann mobility is given. Moments that heat has disordered would scatter the carriers and change their bands, which this calculation leaves out. Whether the crystal can be doped is a question for its defects.

## Thermoelectric transport in Cs8Sr2Mn2HgPb3Br24 (S594)

The bands are VASP's, in r²SCAN, with a Hubbard U where the polymorph has one.

The values are those of state S594, which stands for the polymorph. The bands, and any rates of scattering, are those of the calculation of the carriers.

### From the bands alone

The Seebeck coefficient S is the mean entropy that a carrier takes with it, over its charge. It depends on how the time between collisions changes with energy, and not on its size, so with few carriers, all of one kind, the bands nearly settle it. Rigid bands are filled to each doping. Two simple models show how much it hangs on the scattering: one time for all carriers, and a rate in proportion to the density of states, as sound waves give. σ/τ is the conductivity for each second of that one time. A mean S is tr(σS)/tr σ, in which each direction counts by its conductivity, so off-diagonal terms can put it outside the three entries shown. The second model's rate can turn the sign of S, which is that model's doing and no prediction. Where heat excites about as many carriers as the doping gives, electrons and holes cancel in S, which then hangs on the gap and on the ratio of their times.

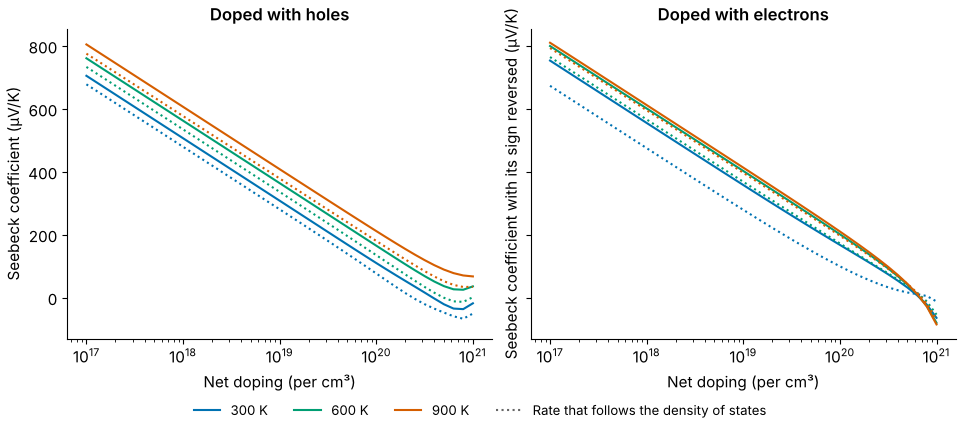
The Seebeck coefficient of Cs8Sr2Mn2HgPb3Br24 (S594) from its bands alone, for grains side by side. Solid lines give every carrier the same time between collisions, and dotted ones a rate of scattering in proportion to the density of states.

With holes, BoltzTraP2's sums give the following, with S in μV/K:

| T (K) | Net doping per cm³ | Fermi level into the band (eV) | S xx | S yy | S zz | Mean S | Mean S in the second model | σ/τ (S/(m s)) |
| --- | --- | --- | --- | --- | --- | --- | --- | --- |
| 300 | 10¹⁷ | −0.166 | +682 | +737 | +722 | +705 | +678 | 1.26×10¹⁵ |
| 300 | 3×10¹⁷ | −0.138 | +588 | +643 | +627 | +610 | +583 | 3.78×10¹⁵ |
| 300 | 10¹⁸ | −0.106 | +484 | +539 | +524 | +507 | +479 | 1.26×10¹⁶ |
| 300 | 3×10¹⁸ | −0.078 | +389 | +444 | +430 | +412 | +385 | 3.76×10¹⁶ |
| 300 | 10¹⁹ | −0.045 | +284 | +340 | +328 | +308 | +281 | 1.23×10¹⁷ |
| 300 | 3×10¹⁹ | −0.013 | +188 | +244 | +241 | +213 | +185 | 3.54×10¹⁷ |
| 300 | 10²⁰ | +0.029 | +80 | +138 | +161 | +110 | +77 | 9.92×10¹⁷ |
| 300 | 3×10²⁰ | +0.085 | −13 | +35 | +105 | +20 | −17 | 1.72×10¹⁸ |
| 300 | 10²¹ | +0.195 | +14 | −78 | +57 | −18 | −51 | 1.08×10¹⁸ |
| 600 | 10¹⁷ | −0.385 | +742 | +774 | +846 | +761 | +733 | 6.70×10¹⁴ |
| 600 | 3×10¹⁷ | −0.328 | +647 | +679 | +751 | +666 | +639 | 2.01×10¹⁵ |
| 600 | 10¹⁸ | −0.266 | +544 | +575 | +647 | +562 | +535 | 6.69×10¹⁵ |
| 600 | 3×10¹⁸ | −0.209 | +449 | +481 | +553 | +468 | +440 | 2.00×10¹⁶ |
| 600 | 10¹⁹ | −0.146 | +345 | +376 | +450 | +364 | +336 | 6.58×10¹⁶ |
| 600 | 3×10¹⁹ | −0.087 | +250 | +281 | +358 | +269 | +241 | 1.90×10¹⁷ |
| 600 | 10²⁰ | −0.017 | +147 | +174 | +263 | +165 | +135 | 5.56×10¹⁷ |
| 600 | 3×10²⁰ | +0.060 | +62 | +70 | +186 | +73 | +38 | 1.15×10¹⁸ |
| 600 | 10²¹ | +0.188 | +72 | −33 | +125 | +36 | +1 | 1.45×10¹⁸ |
| 900 | 10¹⁷ | −0.625 | +796 | +802 | +914 | +805 | +775 | 4.16×10¹⁴ |
| 900 | 3×10¹⁷ | −0.539 | +702 | +707 | +821 | +710 | +681 | 1.25×10¹⁵ |
| 900 | 10¹⁸ | −0.446 | +598 | +603 | +717 | +607 | +577 | 4.15×10¹⁵ |
| 900 | 3×10¹⁸ | −0.360 | +503 | +509 | +622 | +512 | +482 | 1.24×10¹⁶ |
| 900 | 10¹⁹ | −0.267 | +400 | +405 | +519 | +408 | +379 | 4.11×10¹⁶ |
| 900 | 3×10¹⁹ | −0.180 | +306 | +310 | +425 | +314 | +284 | 1.20×10¹⁷ |
| 900 | 10²⁰ | −0.080 | +206 | +204 | +325 | +211 | +180 | 3.65×10¹⁷ |
| 900 | 3×10²⁰ | +0.022 | +125 | +106 | +239 | +123 | +88 | 8.55×10¹⁷ |
| 900 | 10²¹ | +0.175 | +87 | +13 | +151 | +67 | +34 | 1.54×10¹⁸ |

With four different tenths of the k-points left out of the fit, the mean S at 300 K and 10¹⁹ holes per cm³ is +308.8, +306.2, +309.3 and +308.0.

With electrons, BoltzTraP2's sums give the following, with S in μV/K:

| T (K) | Net doping per cm³ | Fermi level into the band (eV) | S xx | S yy | S zz | Mean S | Mean S in the second model | σ/τ (S/(m s)) |
| --- | --- | --- | --- | --- | --- | --- | --- | --- |
| 300 | 10¹⁷ | −0.170 | −781 | −767 | −745 | −753 | −673 | 9.77×10¹⁴ |
| 300 | 3×10¹⁷ | −0.141 | −687 | −672 | −650 | −659 | −579 | 2.93×10¹⁵ |
| 300 | 10¹⁸ | −0.110 | −583 | −568 | −546 | −555 | −475 | 9.75×10¹⁵ |
| 300 | 3×10¹⁸ | −0.082 | −489 | −474 | −452 | −461 | −381 | 2.91×10¹⁶ |
| 300 | 10¹⁹ | −0.050 | −386 | −371 | −349 | −358 | −279 | 9.56×10¹⁶ |
| 300 | 3×10¹⁹ | −0.020 | −293 | −278 | −256 | −266 | −189 | 2.75×10¹⁷ |
| 300 | 10²⁰ | +0.016 | −194 | −180 | −156 | −168 | −99 | 8.03×10¹⁷ |
| 300 | 3×10²⁰ | +0.056 | −98 | −91 | −63 | −78 | −35 | 1.77×10¹⁸ |
| 300 | 10²¹ | +0.136 | +56 | +53 | +78 | +64 | +12 | 1.89×10¹⁸ |
| 600 | 10¹⁷ | −0.405 | −814 | −809 | −791 | −800 | −765 | 4.89×10¹⁴ |
| 600 | 3×10¹⁷ | −0.348 | −719 | −714 | −696 | −705 | −670 | 1.47×10¹⁵ |
| 600 | 10¹⁸ | −0.285 | −615 | −610 | −593 | −601 | −566 | 4.89×10¹⁵ |
| 600 | 3×10¹⁸ | −0.229 | −521 | −516 | −498 | −507 | −472 | 1.46×10¹⁶ |
| 600 | 10¹⁹ | −0.166 | −417 | −412 | −394 | −403 | −368 | 4.84×10¹⁶ |
| 600 | 3×10¹⁹ | −0.108 | −321 | −317 | −298 | −307 | −274 | 1.42×10¹⁷ |
| 600 | 10²⁰ | −0.041 | −214 | −210 | −192 | −201 | −172 | 4.38×10¹⁷ |
| 600 | 3×10²⁰ | +0.028 | −109 | −107 | −88 | −98 | −81 | 1.05×10¹⁸ |
| 600 | 10²¹ | +0.159 | +73 | +73 | +89 | +80 | +54 | 1.16×10¹⁸ |
| 900 | 10¹⁷ | −0.647 | −818 | −816 | −804 | −810 | −793 | 3.26×10¹⁴ |
| 900 | 3×10¹⁷ | −0.561 | −724 | −722 | −709 | −716 | −699 | 9.77×10¹⁴ |
| 900 | 10¹⁸ | −0.468 | −621 | −619 | −605 | −612 | −595 | 3.25×10¹⁵ |
| 900 | 3×10¹⁸ | −0.383 | −526 | −524 | −511 | −517 | −501 | 9.74×10¹⁵ |
| 900 | 10¹⁹ | −0.289 | −422 | −420 | −407 | −413 | −397 | 3.23×10¹⁶ |
| 900 | 3×10¹⁹ | −0.202 | −326 | −324 | −311 | −318 | −302 | 9.50×10¹⁶ |
| 900 | 10²⁰ | −0.104 | −218 | −217 | −203 | −210 | −197 | 2.97×10¹⁷ |
| 900 | 3×10²⁰ | −0.002 | −111 | −110 | −96 | −103 | −96 | 7.32×10¹⁷ |
| 900 | 10²¹ | +0.185 | +80 | +80 | +92 | +85 | +70 | 8.13×10¹⁷ |

With four different tenths of the k-points left out of the fit, the mean S at 300 K and 10¹⁹ electrons per cm³ is −358.2, −357.5, −357.6 and −357.8.

### Limits

The error bar on a Seebeck coefficient from the bands alone is its largest change when a tenth of the k-points is left out of the fit. That covers the sampling alone, and not the functional or the model. Along [−1 0 2] the holes' mass is over 3, so their motion that way would be by hopping, and band transport's values along it aren't to be believed. Along [1 2 2] the electrons' mass is over 3, so their motion that way would be by hopping, and band transport's values along it aren't to be believed. Spin–orbit coupling is left out of S594, though heavy elements make up much of a band edge in the run that relaxed the cell, so that side's mass is uncertain. U − J is 1.7 eV on Mn d, as fixed by matching HSE06's moment in this compound. The moments were started opposed, as in the lowest of the calculated orders that fit this cell, and the cell ended with 0.0 μB. That state is kept at every temperature. Any open shell's filling is the one in which the run settled, and wasn't compared with others. No power factor is given. Moments that heat has disordered would scatter the carriers and change their bands, which this calculation leaves out. The bands are taken as rigid, and as they are at 0 K. Whether the crystal can be doped so far, or survives these temperatures, isn't decided here.
